# Simulated properties of Na4MnSiPt2Pb4CSeF36, polymorph F3 (part 4 of 6)

The nominal charges in Na4MnSiPt2Pb4CSeF36 are Na +1, Mn +4, Si +4, Pt +4, Pb +2, C +4, Se +4 and F -1. A structure search gave the polymorphs and their orderings their names. “The learned potential” is the interatomic potential of that search. PET-MAD and PET-OMat are open learned potentials, and are named wherever they're used. Our DFT code, like VASP, is a plane-wave DFT code. These logs supplement a report on the compound, whose other calculations supply the inputs that aren't derived here.

## The melt of Na4MnSiPt2Pb4CSeF36

Classical molecular dynamics of the melt in a learned interatomic potential, with diffusion from mean squared displacements and viscosity from the Green–Kubo relation. A melt has no memory of a polymorph, so this holds for the composition. The box holds 400 atoms for 82 ps, so the melt cannot part into two liquids or lose a gas as a real one might, and diffusion in so small a box is somewhat too slow. The nuclei are classical, and the potential has no explicit electrons.

A box of 400 atoms was melted at 1360 K and drawn out into a cube. Copies were run at 1.05, 1.2 and 1.35 times 780 K, a working value that was set from the runs on polymorph F3 and is not a melting point. Each settled for 12 ps and was measured for 20 ps at zero pressure, and then ran for 50 ps at its mean volume with a weak thermostat. The time step was 2 fs.

A run is left out if it swelled to over 2.5 times the volume of the crystal at rest, as when something boils off, or if its volume drifted steadily by over 6% from the first three tenths of the measured stretch to the last three. So is any run hotter than one that swelled.

| T (K) | Volume over the crystal's | Drift (%) | Kept |
| --- | --- | --- | --- |
| 820 | 1.35 ± 0.02 | 0.8 | yes |
| 940 | 1.39 ± 0.02 | 2.7 | yes |
| 1050 | 1.39 ± 0.05 | 7.0 | no |

### Density and heat capacity

The enthalpy is measured from the crystal at rest, whose volume is 14.12 Å³ per atom. Errors are from five blocks, and are doubled, since a melt's blocks are correlated. The density is 1.66054 × 43.377/V, where 43.377 is the mean atomic mass.

| T set (K) | T found (K) | Enthalpy (meV/atom) | V (Å³/atom) | Density (g/cm³) |
| --- | --- | --- | --- | --- |
| 820 | 821 | 261.8 ± 4.8 | 19.13 ± 0.23 | 3.766 ± 0.045 |
| 940 | 946 | 301.6 ± 2.0 | 19.57 ± 0.30 | 3.680 ± 0.057 |

A melt that is still settling, or boiling, shows a drift. These are successive tenths of each measured stretch, as the enthalpy and V.

| Tenth | 820 K | 940 K |
| --- | --- | --- |
| 1 | 270.7, 19.66 | 297.4, 19.35 |
| 2 | 258.5, 18.97 | 307.7, 19.48 |
| 3 | 255.8, 18.77 | 306.9, 19.63 |
| 4 | 264.5, 18.82 | 301.2, 19.67 |
| 5 | 265.2, 19.41 | 297.2, 19.27 |
| 6 | 265.4, 18.85 | 299.0, 18.93 |
| 7 | 251.9, 18.96 | 299.9, 19.32 |
| 8 | 254.1, 18.99 | 302.5, 20.00 |
| 9 | 265.4, 19.29 | 294.2, 19.85 |
| 10 | 266.2, 19.56 | 310.2, 20.19 |

A straight line's slope is Σ (T − T̄) y / Σ (T − T̄)², with the temperatures found, and its error is from the points' errors or their scatter, whichever is larger. With y = ln V the expansion is 1.43/7812 = 183 ± 156 × 10⁻⁶/K, and with y the enthalpy the heat capacity is 2491/7812 = 0.3188 meV/K per atom, or 3.70 ± 0.49 k.

### Structure

g(r) is the density of one element's atoms at a distance r from another's, over their mean density. It was gathered in steps of 0.05 Å, and is printed in steps of 0.1 Å from the first that isn't empty.

At 820 K:

| r (Å) | C–C | C–F | C–Na | C–Si | C–Mn | C–Se | C–Pt | C–Pb | F–F | F–Na | F–Si | F–Mn | F–Se | F–Pt | F–Pb | Na–Na | Na–Si | Na–Mn | Na–Se | Na–Pt | Na–Pb | Si–Si | Si–Mn | Si–Se | Si–Pt | Si–Pb | Mn–Mn | Mn–Se | Mn–Pt | Mn–Pb | Se–Se | Se–Pt | Se–Pb | Pt–Pt | Pt–Pb | Pb–Pb |
| --- | --- | --- | --- | --- | --- | --- | --- | --- | --- | --- | --- | --- | --- | --- | --- | --- | --- | --- | --- | --- | --- | --- | --- | --- | --- | --- | --- | --- | --- | --- | --- | --- | --- | --- | --- | --- |
| 1.15 | 0 | 0.08 | 0 | 0 | 0 | 0 | 0 | 0 | 0 | 0 | 0 | 0 | 0 | 0 | 0 | 0 | 0 | 0 | 0 | 0 | 0 | 0 | 0 | 0 | 0 | 0 | 0 | 0 | 0 | 0 | 0 | 0 | 0 | 0 | 0 | 0 |
| 1.25 | 0 | 16.72 | 0 | 0 | 0 | 0 | 0 | 0 | 0 | 0 | 0 | 0 | 0 | 0 | 0 | 0 | 0 | 0 | 0 | 0 | 0 | 0 | 0 | 0 | 0 | 0 | 0 | 0 | 0 | 0 | 0 | 0 | 0 | 0 | 0 | 0 |
| 1.35 | 0 | 29.27 | 0 | 0 | 0 | 0 | 0 | 0 | 0 | 0 | 0 | 0 | 0 | 0 | 0 | 0 | 0 | 0 | 0 | 0 | 0 | 0 | 0 | 0 | 0 | 0 | 0 | 0 | 0 | 0 | 0 | 0 | 0 | 0 | 0 | 0 |
| 1.45 | 0 | 2.37 | 0 | 0 | 0 | 0 | 0 | 0 | 0 | 0 | 0.93 | 0 | 0 | 0 | 0 | 0 | 0 | 0 | 0 | 0 | 0 | 0 | 0 | 0 | 0 | 0 | 0 | 0 | 0 | 0 | 0 | 0 | 0 | 0 | 0 | 0 |
| 1.55 | 0 | 0.01 | 0 | 0 | 0 | 0 | 0 | 0 | 0 | 0 | 15.55 | 0.01 | 0.33 | 0 | 0 | 0 | 0 | 0 | 0 | 0 | 0 | 0 | 0 | 0 | 0 | 0 | 0 | 0 | 0 | 0 | 0 | 0 | 0 | 0 | 0 | 0 |
| 1.65 | 0 | 0 | 0 | 0 | 0 | 0 | 0 | 0 | 0 | 0 | 14.67 | 1.62 | 7.55 | 0 | 0 | 0 | 0 | 0 | 0 | 0 | 0 | 0 | 0 | 0 | 0 | 0 | 0 | 0 | 0 | 0 | 0 | 0 | 0 | 0 | 0 | 0 |
| 1.75 | 0 | 0 | 0 | 0 | 0 | 0 | 0 | 0 | 0 | 0 | 6.04 | 14.40 | 11.44 | 0.17 | 0 | 0 | 0 | 0 | 0 | 0 | 0 | 0 | 0 | 0 | 0 | 0 | 0 | 0 | 0 | 0 | 0 | 0 | 0 | 0 | 0 | 0 |
| 1.85 | 0 | 0 | 0 | 0 | 0 | 0 | 0 | 0 | 0 | 0.04 | 1.34 | 15.71 | 5.95 | 8.77 | 0 | 0 | 0 | 0 | 0 | 0 | 0 | 0 | 0 | 0 | 0 | 0 | 0 | 0 | 0 | 0 | 0 | 0 | 0 | 0 | 0 | 0 |
| 1.95 | 0 | 0 | 0 | 0 | 0 | 0 | 0 | 0 | 0.01 | 0.53 | 0.18 | 4.21 | 2.26 | 18.62 | 0.07 | 0 | 0 | 0 | 0 | 0 | 0 | 0 | 0 | 0 | 0 | 0 | 0 | 0 | 0 | 0 | 0 | 0 | 0 | 0 | 0 | 0 |
| 2.05 | 0 | 0 | 0 | 0 | 0 | 0 | 0 | 0 | 0.33 | 1.58 | 0.05 | 0.85 | 0.67 | 5.45 | 0.80 | 0 | 0 | 0 | 0 | 0 | 0 | 0 | 0 | 0 | 0 | 0 | 0 | 0 | 0 | 0 | 0 | 0 | 0 | 0 | 0 | 0 |
| 2.15 | 0 | 0 | 0 | 0 | 0 | 0 | 0 | 0 | 0.94 | 2.65 | 0.01 | 0.21 | 0.39 | 0.54 | 2.20 | 0 | 0 | 0 | 0 | 0 | 0 | 0 | 0 | 0 | 0 | 0 | 0 | 0 | 0 | 0 | 0 | 0 | 0 | 0 | 0 | 0 |
| 2.25 | 0 | 0 | 0 | 0 | 0 | 0 | 0 | 0 | 0.84 | 3.21 | 0.01 | 0.14 | 0.35 | 0.02 | 3.01 | 0 | 0 | 0 | 0 | 0 | 0 | 0 | 0 | 0 | 0 | 0 | 0 | 0 | 0 | 0 | 0 | 0 | 0 | 0 | 0 | 0 |
| 2.35 | 0 | 0 | 0 | 0 | 0 | 0 | 0 | 0 | 1.11 | 2.95 | 0.01 | 0.09 | 0.29 | 0 | 2.82 | 0 | 0 | 0 | 0 | 0 | 0 | 0 | 0 | 0 | 0 | 0 | 0 | 0 | 0 | 0 | 0 | 0 | 0 | 0 | 0 | 0 |
| 2.45 | 0 | 0 | 0 | 0 | 0 | 0 | 0 | 0 | 1.61 | 2.32 | 0 | 0.08 | 0.30 | 0 | 2.56 | 0 | 0 | 0 | 0 | 0 | 0 | 0 | 0 | 0 | 0 | 0 | 0 | 0 | 0 | 0 | 0 | 0 | 0 | 0 | 0 | 0 |
| 2.55 | 0 | 0.01 | 0 | 0 | 0 | 0 | 0 | 0 | 1.95 | 1.85 | 0.02 | 0.03 | 0.40 | 0 | 2.23 | 0 | 0 | 0 | 0 | 0.01 | 0 | 0 | 0 | 0 | 0 | 0 | 0 | 0 | 0 | 0 | 0 | 0 | 0 | 0 | 0 | 0 |
| 2.65 | 0 | 0.02 | 0 | 0 | 0 | 0 | 0 | 0 | 2.05 | 1.48 | 0.01 | 0.03 | 0.35 | 0 | 1.85 | 0 | 0.05 | 0 | 0 | 0 | 0 | 0 | 0 | 0 | 0 | 0 | 0 | 0 | 0 | 0 | 0 | 0 | 0 | 0 | 0 | 0 |
| 2.75 | 0 | 0.04 | 0.03 | 0 | 0 | 0 | 0 | 0 | 1.89 | 1.20 | 0.03 | 0.04 | 0.45 | 0 | 1.58 | 0.05 | 0.08 | 0.20 | 0 | 0.09 | 0 | 0 | 0 | 0 | 0 | 0 | 0 | 0 | 0 | 0 | 0 | 0 | 0 | 0 | 0 | 0 |
| 2.85 | 0 | 0.07 | 0.09 | 0 | 0 | 0 | 0 | 0 | 1.59 | 0.96 | 0.06 | 0.02 | 0.36 | 0 | 1.25 | 0.04 | 0.33 | 0.77 | 0 | 0.26 | 0.01 | 0 | 0 | 0 | 0 | 0 | 0 | 0 | 0 | 0 | 0 | 0 | 0 | 0 | 0 | 0 |
| 2.95 | 0 | 0.16 | 0.09 | 0 | 0 | 0 | 0 | 0 | 1.29 | 0.89 | 0.09 | 0.03 | 0.39 | 0 | 1.12 | 0.22 | 1.20 | 2.24 | 0.07 | 1.04 | 0 | 0 | 0 | 0 | 0 | 0 | 0 | 0 | 0 | 0 | 0 | 0 | 0 | 0 | 0.02 | 0 |
| 3.05 | 0 | 0.19 | 0.14 | 0 | 0 | 0 | 0 | 0 | 1.02 | 0.81 | 0.16 | 0.04 | 0.37 | 0.02 | 0.92 | 0.23 | 1.61 | 3.69 | 0.29 | 1.84 | 0.02 | 0 | 0 | 0 | 0 | 0 | 0 | 0 | 0 | 0.12 | 0 | 0 | 0 | 0 | 0 | 0 |
| 3.15 | 0 | 0.36 | 0.30 | 0 | 0 | 0 | 0 | 0 | 0.90 | 0.75 | 0.16 | 0.05 | 0.43 | 0.03 | 0.85 | 0.49 | 1.99 | 5.39 | 0.46 | 2.92 | 0.12 | 0 | 0 | 0 | 0 | 0.15 | 0 | 0 | 0 | 0.32 | 0 | 0 | 0 | 0 | 0.07 | 0 |
| 3.25 | 0 | 0.47 | 0.32 | 0 | 0 | 0 | 0 | 0.04 | 0.84 | 0.75 | 0.24 | 0.06 | 0.40 | 0.06 | 0.77 | 0.61 | 2.51 | 6.46 | 0.79 | 3.17 | 0.24 | 0 | 0 | 0 | 0 | 0.23 | 0 | 0 | 0.04 | 0.99 | 0 | 0 | 0 | 0 | 0.35 | 0.02 |
| 3.35 | 0 | 0.56 | 0.62 | 0 | 0 | 0.07 | 0 | 0 | 0.82 | 0.75 | 0.31 | 0.15 | 0.39 | 0.12 | 0.71 | 1.01 | 2.87 | 5.39 | 1.37 | 3.67 | 0.46 | 0 | 0 | 0 | 0 | 0.40 | 0 | 0 | 0.07 | 1.63 | 0 | 0.13 | 0.08 | 0 | 0.86 | 0.10 |
| 3.45 | 0 | 0.67 | 0.70 | 0 | 0 | 0.06 | 0 | 0.08 | 0.80 | 0.74 | 0.41 | 0.22 | 0.42 | 0.20 | 0.71 | 0.95 | 2.24 | 5.10 | 1.05 | 3.79 | 0.71 | 0 | 0 | 0.06 | 0 | 0.80 | 0 | 0.06 | 0.16 | 2.06 | 0 | 0.23 | 0.18 | 0 | 1.55 | 0.33 |
| 3.55 | 0 | 0.78 | 0.62 | 0 | 0 | 0.12 | 0 | 0.14 | 0.86 | 0.77 | 0.48 | 0.34 | 0.56 | 0.25 | 0.67 | 1.39 | 2.51 | 4.99 | 1.83 | 3.50 | 1.02 | 0.12 | 0 | 0.12 | 0.03 | 1.21 | 0.36 | 0.30 | 0.24 | 2.73 | 0 | 0.30 | 0.18 | 0 | 2.69 | 0.79 |
| 3.65 | 0.57 | 0.94 | 0.79 | 0.28 | 0 | 0.11 | 0 | 0.23 | 0.86 | 0.77 | 0.61 | 0.42 | 0.51 | 0.40 | 0.70 | 1.68 | 2.37 | 4.41 | 1.64 | 3.21 | 1.34 | 0 | 0 | 0.34 | 0.03 | 1.23 | 0 | 0.62 | 0.40 | 2.62 | 0.34 | 0.48 | 0.36 | 0 | 2.82 | 1.43 |
| 3.75 | 0.65 | 0.98 | 0.64 | 0.38 | 0 | 0.16 | 0 | 0.33 | 0.86 | 0.87 | 0.73 | 0.57 | 0.59 | 0.53 | 0.67 | 1.66 | 2.36 | 3.81 | 2.15 | 3.19 | 1.44 | 0.11 | 0.05 | 0.54 | 0.03 | 1.56 | 0.11 | 0.75 | 0.49 | 2.93 | 0.55 | 0.86 | 0.54 | 0 | 3.45 | 1.92 |
| 3.85 | 0.71 | 1.04 | 0.94 | 0.51 | 0 | 0.26 | 0.03 | 0.36 | 0.94 | 0.90 | 0.83 | 0.70 | 0.72 | 0.67 | 0.75 | 1.77 | 1.85 | 3.08 | 2.08 | 3.14 | 1.76 | 0 | 0.10 | 0.67 | 0 | 1.82 | 0.21 | 0.36 | 0.64 | 2.19 | 0.62 | 1.05 | 0.72 | 0 | 3.82 | 2.63 |
| 3.95 | 1.07 | 1.01 | 0.82 | 0.54 | 0.19 | 0.49 | 0.10 | 0.49 | 0.87 | 0.93 | 0.92 | 0.87 | 0.77 | 0.81 | 0.75 | 1.73 | 1.44 | 2.64 | 1.96 | 2.99 | 1.80 | 0.20 | 0.10 | 0.83 | 0.05 | 1.59 | 0 | 1.47 | 0.51 | 2.65 | 0.97 | 1.24 | 1.14 | 0 | 3.83 | 3.22 |
| 4.05 | 2.04 | 1.04 | 0.82 | 1.30 | 0.14 | 0.79 | 0.02 | 0.59 | 0.76 | 1.01 | 1.01 | 0.98 | 0.87 | 0.94 | 0.77 | 1.80 | 1.33 | 2.05 | 1.75 | 2.38 | 1.64 | 0.65 | 0 | 0.93 | 0.05 | 1.77 | 0.19 | 0.74 | 0.23 | 2.03 | 1.11 | 1.00 | 1.24 | 0 | 3.59 | 3.13 |
| 4.15 | 2.92 | 0.98 | 0.90 | 1.59 | 0.35 | 1.02 | 0.20 | 0.83 | 0.76 | 1.07 | 1.12 | 1.10 | 0.90 | 1.06 | 0.85 | 1.59 | 0.97 | 1.52 | 1.87 | 1.84 | 1.71 | 0.98 | 0.04 | 0.84 | 0.04 | 1.63 | 0.09 | 0.88 | 0.40 | 2.09 | 1.06 | 1.57 | 1.58 | 0 | 3.50 | 3.78 |
| 4.25 | 2.61 | 0.95 | 0.64 | 1.85 | 0.34 | 0.63 | 0.29 | 0.73 | 0.79 | 1.12 | 1.08 | 1.20 | 0.99 | 1.14 | 0.90 | 1.66 | 0.76 | 1.32 | 1.45 | 1.52 | 1.44 | 0.51 | 0.17 | 1.09 | 0.21 | 1.45 | 0.08 | 0.76 | 0.19 | 1.63 | 1.52 | 1.37 | 1.36 | 0 | 3.08 | 3.55 |
| 4.35 | 2.97 | 0.92 | 0.82 | 2.70 | 0.56 | 1.65 | 0.56 | 0.85 | 0.83 | 1.18 | 1.16 | 1.29 | 0.92 | 1.24 | 0.99 | 1.57 | 0.68 | 0.90 | 1.31 | 1.08 | 1.41 | 1.05 | 0.44 | 1.13 | 0.18 | 1.31 | 0.32 | 0.76 | 0.18 | 1.26 | 1.29 | 1.07 | 1.51 | 0.02 | 2.83 | 3.52 |
| 4.45 | 2.30 | 0.98 | 0.87 | 2.46 | 1.00 | 1.38 | 0.50 | 0.87 | 0.86 | 1.27 | 1.09 | 1.23 | 1.08 | 1.27 | 1.05 | 1.51 | 0.63 | 0.69 | 1.24 | 0.83 | 1.41 | 0.84 | 0.23 | 1.30 | 0.32 | 1.18 | 0.08 | 0.61 | 0.15 | 1.05 | 1.15 | 0.98 | 1.13 | 0.04 | 2.35 | 3.02 |
| 4.55 | 3.54 | 0.98 | 0.87 | 2.21 | 1.25 | 1.88 | 0.72 | 0.95 | 0.91 | 1.30 | 1.16 | 1.34 | 1.10 | 1.32 | 1.08 | 1.37 | 0.58 | 0.68 | 1.03 | 0.63 | 1.16 | 1.17 | 0.44 | 1.47 | 0.50 | 0.79 | 0.22 | 0.55 | 0.24 | 0.70 | 0.88 | 1.03 | 0.99 | 0.07 | 1.72 | 2.38 |
| 4.65 | 2.18 | 0.92 | 0.92 | 2.75 | 0.91 | 1.76 | 0.91 | 0.76 | 0.96 | 1.30 | 1.13 | 1.32 | 1.08 | 1.35 | 1.20 | 1.48 | 0.44 | 0.48 | 0.99 | 0.51 | 1.21 | 1.41 | 0.56 | 1.61 | 0.52 | 0.75 | 0.35 | 0.74 | 0.26 | 0.57 | 0.92 | 0.78 | 1.06 | 0.09 | 1.41 | 1.88 |
| 4.75 | 2.96 | 0.94 | 0.95 | 2.67 | 1.18 | 1.62 | 1.05 | 0.76 | 0.97 | 1.29 | 1.07 | 1.24 | 1.11 | 1.26 | 1.22 | 1.17 | 0.59 | 0.30 | 1.15 | 0.50 | 1.12 | 1.75 | 0.34 | 1.15 | 0.72 | 0.84 | 0.61 | 0.67 | 0.30 | 0.38 | 1.62 | 0.84 | 0.92 | 0.25 | 1.22 | 1.40 |
| 4.85 | 2.65 | 0.94 | 0.84 | 2.23 | 2.01 | 2.10 | 1.02 | 0.86 | 1.03 | 1.24 | 1.02 | 1.19 | 1.07 | 1.22 | 1.29 | 1.15 | 0.40 | 0.44 | 1.04 | 0.45 | 1.07 | 1.61 | 1.16 | 1.49 | 0.94 | 0.70 | 0.52 | 0.78 | 0.50 | 0.57 | 1.23 | 0.86 | 0.78 | 0.26 | 0.91 | 1.18 |
| 4.95 | 3.17 | 0.91 | 0.77 | 2.77 | 2.24 | 2.14 | 0.82 | 0.78 | 1.05 | 1.17 | 1.09 | 1.21 | 1.09 | 1.13 | 1.31 | 1.08 | 0.54 | 0.45 | 1.06 | 0.47 | 0.87 | 1.24 | 0.84 | 1.31 | 1.02 | 0.68 | 1.24 | 0.93 | 0.48 | 0.37 | 1.61 | 0.64 | 0.70 | 0.36 | 0.68 | 0.97 |
| 5.05 | 2.68 | 0.94 | 1.08 | 2.45 | 1.67 | 1.73 | 1.27 | 0.77 | 1.08 | 1.12 | 0.97 | 1.09 | 1.09 | 1.09 | 1.32 | 1.10 | 0.47 | 0.35 | 0.87 | 0.47 | 0.98 | 1.32 | 1.10 | 1.46 | 1.33 | 0.65 | 1.84 | 1.04 | 0.81 | 0.31 | 1.37 | 0.85 | 0.71 | 0.80 | 0.69 | 0.96 |
| 5.15 | 2.30 | 0.96 | 0.86 | 2.36 | 1.67 | 1.44 | 1.05 | 0.80 | 1.10 | 1.01 | 0.97 | 1.07 | 1.04 | 1.08 | 1.30 | 0.98 | 0.60 | 0.37 | 1.05 | 0.49 | 0.90 | 1.44 | 1.15 | 1.75 | 1.49 | 0.62 | 2.98 | 1.21 | 0.96 | 0.32 | 1.26 | 0.93 | 0.82 | 0.90 | 0.73 | 0.97 |
| 5.25 | 2.09 | 1.02 | 0.90 | 2.32 | 1.60 | 1.77 | 1.02 | 0.68 | 1.10 | 0.97 | 1.00 | 1.05 | 1.07 | 1.07 | 1.23 | 1.09 | 0.60 | 0.59 | 0.89 | 0.39 | 0.77 | 1.49 | 1.11 | 1.49 | 1.57 | 0.67 | 2.43 | 1.30 | 1.39 | 0.39 | 1.43 | 1.01 | 0.73 | 1.11 | 0.58 | 0.87 |
| 5.35 | 1.81 | 1.04 | 0.86 | 2.02 | 1.60 | 1.94 | 1.16 | 0.72 | 1.11 | 0.96 | 1.01 | 1.06 | 1.08 | 1.02 | 1.15 | 0.92 | 0.48 | 0.62 | 0.96 | 0.41 | 0.87 | 1.76 | 1.04 | 1.33 | 1.62 | 0.74 | 3.30 | 1.41 | 1.80 | 0.36 | 1.97 | 1.11 | 0.68 | 1.36 | 0.59 | 0.74 |
| 5.45 | 1.74 | 1.09 | 0.86 | 1.80 | 1.64 | 1.59 | 1.02 | 0.79 | 1.11 | 0.92 | 0.98 | 1.07 | 1.06 | 1.01 | 1.08 | 0.91 | 0.54 | 0.55 | 0.96 | 0.45 | 0.85 | 2.05 | 1.62 | 1.46 | 1.69 | 0.67 | 3.38 | 1.33 | 1.96 | 0.40 | 1.64 | 1.14 | 0.67 | 1.41 | 0.69 | 0.83 |
| 5.55 | 1.63 | 1.04 | 0.72 | 1.60 | 1.63 | 1.65 | 0.89 | 0.76 | 1.10 | 0.92 | 1.00 | 1.02 | 0.99 | 1.02 | 1.02 | 1.04 | 0.55 | 0.53 | 0.81 | 0.53 | 0.82 | 1.59 | 1.50 | 1.43 | 2.01 | 0.62 | 3.45 | 1.70 | 1.95 | 0.54 | 1.19 | 1.09 | 0.56 | 1.92 | 0.68 | 0.75 |
| 5.65 | 1.77 | 1.07 | 0.67 | 1.88 | 1.60 | 1.50 | 1.01 | 0.68 | 1.07 | 0.90 | 1.07 | 1.02 | 1.07 | 1.03 | 0.99 | 1.03 | 0.57 | 0.63 | 0.93 | 0.61 | 0.80 | 1.57 | 1.31 | 1.36 | 1.63 | 0.73 | 3.01 | 1.91 | 2.18 | 0.59 | 1.10 | 1.36 | 0.61 | 2.32 | 0.73 | 0.77 |
| 5.75 | 1.61 | 1.10 | 0.70 | 1.80 | 1.13 | 1.40 | 0.71 | 0.74 | 1.07 | 0.93 | 1.06 | 1.08 | 1.08 | 1.03 | 0.97 | 1.07 | 0.73 | 0.59 | 0.82 | 0.51 | 0.82 | 1.61 | 1.29 | 1.31 | 1.90 | 0.66 | 3.22 | 1.68 | 1.96 | 0.67 | 1.52 | 1.28 | 0.63 | 1.95 | 0.79 | 0.71 |
| 5.85 | 1.42 | 1.03 | 0.92 | 1.56 | 1.47 | 1.38 | 0.86 | 0.71 | 1.05 | 0.89 | 1.06 | 1.12 | 1.08 | 1.10 | 0.95 | 1.09 | 0.69 | 0.67 | 0.83 | 0.64 | 0.89 | 1.56 | 1.76 | 1.56 | 1.60 | 0.80 | 3.11 | 1.49 | 1.95 | 0.79 | 1.24 | 1.42 | 0.67 | 2.14 | 0.91 | 0.78 |
| 5.95 | 1.93 | 1.09 | 0.77 | 1.57 | 1.07 | 1.16 | 0.86 | 0.73 | 1.03 | 0.91 | 1.10 | 1.08 | 1.06 | 1.09 | 0.95 | 1.18 | 0.63 | 0.66 | 0.90 | 0.74 | 0.85 | 1.59 | 1.42 | 1.31 | 1.67 | 0.82 | 3.36 | 1.63 | 1.91 | 0.76 | 1.12 | 1.29 | 0.69 | 2.11 | 0.85 | 0.71 |

At 940 K:

| r (Å) | C–C | C–F | C–Na | C–Si | C–Mn | C–Se | C–Pt | C–Pb | F–F | F–Na | F–Si | F–Mn | F–Se | F–Pt | F–Pb | Na–Na | Na–Si | Na–Mn | Na–Se | Na–Pt | Na–Pb | Si–Si | Si–Mn | Si–Se | Si–Pt | Si–Pb | Mn–Mn | Mn–Se | Mn–Pt | Mn–Pb | Se–Se | Se–Pt | Se–Pb | Pt–Pt | Pt–Pb | Pb–Pb |
| --- | --- | --- | --- | --- | --- | --- | --- | --- | --- | --- | --- | --- | --- | --- | --- | --- | --- | --- | --- | --- | --- | --- | --- | --- | --- | --- | --- | --- | --- | --- | --- | --- | --- | --- | --- | --- |
| 1.15 | 0 | 0.11 | 0 | 0 | 0 | 0 | 0 | 0 | 0 | 0 | 0 | 0 | 0 | 0 | 0 | 0 | 0 | 0 | 0 | 0 | 0 | 0 | 0 | 0 | 0 | 0 | 0 | 0 | 0 | 0 | 0 | 0 | 0 | 0 | 0 | 0 |
| 1.25 | 0 | 16.99 | 0 | 0 | 0 | 0 | 0 | 0 | 0 | 0 | 0 | 0 | 0 | 0 | 0 | 0 | 0 | 0 | 0 | 0 | 0 | 0 | 0 | 0 | 0 | 0 | 0 | 0 | 0 | 0 | 0 | 0 | 0 | 0 | 0 | 0 |
| 1.35 | 0 | 28.37 | 0 | 0 | 0 | 0 | 0 | 0 | 0 | 0 | 0 | 0 | 0 | 0 | 0 | 0 | 0 | 0 | 0 | 0 | 0 | 0 | 0 | 0 | 0 | 0 | 0 | 0 | 0 | 0 | 0 | 0 | 0 | 0 | 0 | 0 |
| 1.45 | 0 | 3.74 | 0 | 0 | 0 | 0 | 0 | 0 | 0 | 0 | 1.75 | 0 | 0 | 0 | 0 | 0 | 0 | 0 | 0 | 0 | 0 | 0 | 0 | 0 | 0 | 0 | 0 | 0 | 0 | 0 | 0 | 0 | 0 | 0 | 0 | 0 |
| 1.55 | 0 | 0.11 | 0 | 0 | 0 | 0 | 0 | 0 | 0 | 0 | 16.37 | 0.02 | 0.40 | 0 | 0 | 0 | 0 | 0 | 0 | 0 | 0 | 0 | 0 | 0 | 0 | 0 | 0 | 0 | 0 | 0 | 0 | 0 | 0 | 0 | 0 | 0 |
| 1.65 | 0 | 0 | 0 | 0 | 0 | 0 | 0 | 0 | 0 | 0 | 13.75 | 1.88 | 7.84 | 0 | 0 | 0 | 0 | 0 | 0 | 0 | 0 | 0 | 0 | 0 | 0 | 0 | 0 | 0 | 0 | 0 | 0 | 0 | 0 | 0 | 0 | 0 |
| 1.75 | 0 | 0 | 0 | 0 | 0 | 0 | 0 | 0 | 0 | 0 | 5.68 | 13.92 | 11.75 | 0.27 | 0 | 0 | 0 | 0 | 0 | 0 | 0 | 0 | 0 | 0 | 0 | 0 | 0 | 0 | 0 | 0 | 0 | 0 | 0 | 0 | 0 | 0 |
| 1.85 | 0 | 0 | 0 | 0 | 0 | 0 | 0 | 0 | 0 | 0.05 | 1.33 | 16.04 | 6.09 | 8.74 | 0 | 0 | 0 | 0 | 0 | 0 | 0 | 0 | 0 | 0 | 0 | 0 | 0 | 0 | 0 | 0 | 0 | 0 | 0 | 0 | 0 | 0 |
| 1.95 | 0 | 0 | 0 | 0 | 0 | 0 | 0 | 0 | 0.04 | 0.51 | 0.22 | 5.26 | 1.88 | 18.76 | 0.11 | 0 | 0 | 0 | 0 | 0 | 0 | 0 | 0 | 0 | 0 | 0 | 0 | 0 | 0 | 0 | 0 | 0 | 0 | 0 | 0 | 0 |
| 2.05 | 0 | 0 | 0 | 0 | 0 | 0 | 0 | 0 | 0.37 | 1.70 | 0.07 | 1.11 | 0.56 | 5.91 | 0.93 | 0 | 0 | 0 | 0 | 0 | 0 | 0 | 0 | 0 | 0 | 0 | 0 | 0 | 0 | 0 | 0 | 0 | 0 | 0 | 0 | 0 |
| 2.15 | 0 | 0 | 0 | 0 | 0 | 0 | 0 | 0 | 0.81 | 2.85 | 0.02 | 0.28 | 0.28 | 0.59 | 2.25 | 0 | 0 | 0 | 0 | 0 | 0 | 0 | 0 | 0 | 0 | 0 | 0 | 0 | 0 | 0 | 0 | 0 | 0 | 0 | 0 | 0 |
| 2.25 | 0 | 0 | 0 | 0 | 0 | 0 | 0 | 0 | 0.92 | 3.02 | 0.01 | 0.10 | 0.26 | 0.03 | 2.92 | 0 | 0 | 0 | 0 | 0 | 0 | 0 | 0 | 0 | 0 | 0 | 0 | 0 | 0 | 0 | 0 | 0 | 0 | 0 | 0 | 0 |
| 2.35 | 0 | 0 | 0 | 0 | 0 | 0 | 0 | 0 | 1.16 | 2.73 | 0.01 | 0.04 | 0.34 | 0 | 2.89 | 0.02 | 0 | 0 | 0 | 0 | 0 | 0 | 0 | 0 | 0 | 0 | 0 | 0 | 0 | 0 | 0 | 0 | 0 | 0 | 0 | 0 |
| 2.45 | 0 | 0 | 0 | 0 | 0 | 0 | 0 | 0 | 1.63 | 2.36 | 0.02 | 0.01 | 0.33 | 0 | 2.51 | 0.02 | 0 | 0 | 0 | 0 | 0 | 0 | 0 | 0 | 0 | 0 | 0 | 0 | 0 | 0 | 0 | 0 | 0 | 0 | 0 | 0 |
| 2.55 | 0 | 0.01 | 0 | 0 | 0 | 0 | 0 | 0 | 1.98 | 1.82 | 0.04 | 0.01 | 0.33 | 0 | 2.18 | 0 | 0 | 0 | 0 | 0 | 0 | 0 | 0 | 0 | 0 | 0 | 0 | 0 | 0 | 0 | 0 | 0 | 0 | 0 | 0 | 0 |
| 2.65 | 0 | 0.01 | 0 | 0 | 0 | 0 | 0 | 0 | 2.03 | 1.46 | 0.06 | 0 | 0.37 | 0 | 1.84 | 0 | 0.03 | 0.08 | 0 | 0 | 0 | 0 | 0 | 0 | 0 | 0 | 0 | 0 | 0 | 0 | 0 | 0 | 0 | 0 | 0 | 0 |
| 2.75 | 0 | 0.05 | 0 | 0 | 0 | 0 | 0 | 0 | 1.89 | 1.19 | 0.06 | 0 | 0.44 | 0 | 1.57 | 0.07 | 0.13 | 0.21 | 0 | 0.11 | 0 | 0 | 0 | 0 | 0 | 0 | 0 | 0 | 0 | 0 | 0 | 0 | 0 | 0 | 0 | 0 |
| 2.85 | 0 | 0.09 | 0.05 | 0 | 0 | 0 | 0 | 0 | 1.58 | 0.97 | 0.06 | 0.01 | 0.45 | 0 | 1.25 | 0.13 | 0.48 | 1.20 | 0.02 | 0.45 | 0 | 0 | 0 | 0 | 0 | 0 | 0 | 0 | 0 | 0 | 0 | 0 | 0 | 0 | 0.01 | 0 |
| 2.95 | 0 | 0.19 | 0.11 | 0 | 0 | 0 | 0 | 0 | 1.28 | 0.91 | 0.12 | 0.01 | 0.45 | 0 | 1.07 | 0.19 | 0.82 | 1.72 | 0.04 | 1.07 | 0.02 | 0 | 0 | 0 | 0 | 0 | 0 | 0 | 0 | 0.02 | 0 | 0 | 0 | 0 | 0 | 0 |
| 3.05 | 0 | 0.25 | 0.06 | 0 | 0 | 0 | 0 | 0 | 1.04 | 0.82 | 0.17 | 0.01 | 0.43 | 0.01 | 0.93 | 0.37 | 1.35 | 2.82 | 0.25 | 2.05 | 0.05 | 0 | 0 | 0 | 0 | 0 | 0 | 0 | 0 | 0.12 | 0 | 0.04 | 0 | 0 | 0.04 | 0 |
| 3.15 | 0 | 0.32 | 0.29 | 0 | 0 | 0 | 0 | 0 | 0.90 | 0.82 | 0.19 | 0.03 | 0.38 | 0.03 | 0.86 | 0.56 | 1.90 | 4.09 | 0.27 | 3.22 | 0.13 | 0 | 0 | 0 | 0 | 0.12 | 0 | 0.08 | 0 | 0.41 | 0 | 0 | 0 | 0 | 0.16 | 0.01 |
| 3.25 | 0 | 0.47 | 0.30 | 0 | 0 | 0 | 0 | 0 | 0.84 | 0.73 | 0.26 | 0.08 | 0.41 | 0.07 | 0.74 | 0.74 | 1.99 | 4.71 | 0.94 | 4.02 | 0.30 | 0 | 0 | 0 | 0 | 0.20 | 0 | 0 | 0 | 0.99 | 0.15 | 0 | 0.04 | 0 | 0.29 | 0.03 |
| 3.35 | 0.14 | 0.52 | 0.52 | 0 | 0 | 0 | 0 | 0 | 0.83 | 0.75 | 0.34 | 0.11 | 0.53 | 0.11 | 0.71 | 0.97 | 2.52 | 4.22 | 0.85 | 3.89 | 0.58 | 0 | 0 | 0.07 | 0 | 0.48 | 0 | 0.21 | 0 | 2.02 | 0 | 0.07 | 0.03 | 0 | 1.04 | 0.10 |
| 3.45 | 0 | 0.66 | 0.42 | 0.20 | 0 | 0 | 0 | 0.02 | 0.81 | 0.79 | 0.43 | 0.22 | 0.58 | 0.17 | 0.67 | 1.26 | 2.37 | 4.27 | 1.53 | 4.62 | 0.78 | 0 | 0 | 0.13 | 0 | 0.95 | 0 | 0.58 | 0 | 2.97 | 0.13 | 0.10 | 0.11 | 0 | 1.77 | 0.24 |
| 3.55 | 0.13 | 0.74 | 0.51 | 0.06 | 0 | 0.06 | 0 | 0.06 | 0.86 | 0.75 | 0.51 | 0.33 | 0.55 | 0.28 | 0.64 | 1.38 | 2.40 | 3.93 | 1.51 | 3.96 | 1.07 | 0.12 | 0 | 0.49 | 0 | 1.25 | 0 | 0.37 | 0 | 3.43 | 0 | 0.34 | 0.29 | 0 | 2.21 | 0.82 |
| 3.65 | 0.23 | 0.81 | 0.47 | 0.29 | 0 | 0.12 | 0 | 0.20 | 0.86 | 0.80 | 0.62 | 0.43 | 0.58 | 0.36 | 0.68 | 1.45 | 2.20 | 3.99 | 2.09 | 3.68 | 1.20 | 0.24 | 0 | 0.35 | 0.06 | 1.71 | 0 | 0.70 | 0 | 3.89 | 0.23 | 0.61 | 0.32 | 0 | 2.83 | 1.24 |
| 3.75 | 1.00 | 0.99 | 0.54 | 0.22 | 0 | 0.33 | 0 | 0.21 | 0.85 | 0.82 | 0.72 | 0.58 | 0.62 | 0.52 | 0.69 | 1.78 | 1.79 | 3.60 | 1.81 | 3.58 | 1.55 | 0.22 | 0 | 0.44 | 0.03 | 1.62 | 0 | 0.71 | 0 | 3.59 | 0.33 | 0.99 | 0.40 | 0 | 3.14 | 2.10 |
| 3.85 | 0.95 | 0.94 | 0.66 | 0.84 | 0 | 0.58 | 0.03 | 0.34 | 0.94 | 0.88 | 0.84 | 0.77 | 0.77 | 0.66 | 0.75 | 1.67 | 1.88 | 3.03 | 2.03 | 3.10 | 1.58 | 0.10 | 0.11 | 0.69 | 0.10 | 1.80 | 0 | 1.37 | 0 | 3.18 | 0.73 | 0.92 | 0.60 | 0 | 2.99 | 2.47 |
| 3.95 | 1.70 | 0.99 | 0.79 | 0.55 | 0.15 | 0.65 | 0.05 | 0.45 | 0.89 | 0.93 | 1.00 | 0.82 | 0.87 | 0.74 | 0.78 | 1.88 | 1.63 | 2.70 | 1.80 | 2.98 | 1.68 | 0.40 | 0.10 | 0.50 | 0.05 | 1.85 | 0 | 1.84 | 0 | 3.38 | 1.20 | 0.95 | 0.83 | 0 | 2.96 | 3.06 |
| 4.05 | 2.28 | 0.99 | 0.88 | 1.04 | 0.14 | 0.90 | 0.17 | 0.42 | 0.78 | 0.97 | 1.06 | 1.08 | 0.92 | 0.89 | 0.82 | 1.73 | 1.23 | 1.85 | 1.93 | 2.45 | 1.77 | 0.19 | 0.09 | 0.57 | 0.14 | 1.64 | 0 | 1.57 | 0 | 3.20 | 0.94 | 1.16 | 0.92 | 0 | 3.13 | 3.43 |
| 4.15 | 2.99 | 0.99 | 0.70 | 1.13 | 0.09 | 0.90 | 0.29 | 0.51 | 0.76 | 1.06 | 1.15 | 1.10 | 0.91 | 0.95 | 0.88 | 1.77 | 1.12 | 1.63 | 1.59 | 1.95 | 1.61 | 0.54 | 0.18 | 0.82 | 0.18 | 1.66 | 0 | 1.40 | 0.02 | 2.95 | 1.26 | 1.15 | 1.28 | 0 | 2.89 | 3.58 |
| 4.25 | 2.93 | 0.98 | 0.78 | 1.55 | 0.13 | 1.34 | 0.45 | 0.56 | 0.80 | 1.12 | 1.11 | 1.24 | 1.01 | 1.14 | 0.91 | 1.71 | 0.73 | 1.20 | 1.50 | 1.47 | 1.59 | 0.43 | 0.39 | 0.82 | 0.30 | 1.47 | 0 | 1.12 | 0.02 | 2.33 | 1.46 | 1.10 | 1.36 | 0 | 2.69 | 3.66 |
| 4.35 | 3.38 | 1.02 | 0.71 | 2.06 | 0.21 | 1.40 | 0.60 | 0.64 | 0.83 | 1.16 | 1.12 | 1.30 | 1.00 | 1.15 | 0.98 | 1.58 | 0.64 | 0.90 | 1.19 | 1.13 | 1.55 | 0.74 | 0.53 | 1.11 | 0.58 | 1.36 | 0 | 1.15 | 0.02 | 1.94 | 1.23 | 0.78 | 1.33 | 0.02 | 2.20 | 3.26 |
| 4.45 | 3.47 | 0.97 | 0.69 | 2.24 | 0.47 | 1.61 | 0.92 | 0.51 | 0.87 | 1.26 | 1.14 | 1.37 | 1.06 | 1.23 | 1.03 | 1.63 | 0.55 | 0.78 | 1.16 | 0.79 | 1.47 | 0.71 | 0.59 | 1.14 | 0.77 | 1.44 | 0.16 | 1.03 | 0.02 | 1.24 | 1.50 | 1.10 | 1.13 | 0.04 | 1.84 | 2.99 |
| 4.55 | 3.01 | 0.94 | 0.77 | 2.74 | 0.26 | 2.30 | 1.02 | 0.64 | 0.90 | 1.27 | 1.10 | 1.33 | 1.06 | 1.27 | 1.13 | 1.43 | 0.57 | 0.69 | 1.19 | 0.72 | 1.26 | 1.20 | 0.64 | 0.97 | 0.73 | 1.15 | 0.07 | 0.87 | 0.06 | 1.17 | 1.35 | 0.81 | 1.15 | 0.07 | 1.49 | 2.45 |
| 4.65 | 3.75 | 0.89 | 0.74 | 2.31 | 0.29 | 2.05 | 0.96 | 0.62 | 0.95 | 1.29 | 1.11 | 1.33 | 1.09 | 1.27 | 1.19 | 1.49 | 0.70 | 0.66 | 1.20 | 0.55 | 1.24 | 1.23 | 1.04 | 0.65 | 0.67 | 1.03 | 0.07 | 0.90 | 0.18 | 1.02 | 2.01 | 0.83 | 0.97 | 0.07 | 1.18 | 1.89 |
| 4.75 | 2.62 | 0.92 | 0.78 | 2.24 | 1.21 | 2.07 | 0.93 | 0.65 | 0.99 | 1.28 | 1.05 | 1.23 | 1.02 | 1.22 | 1.24 | 1.24 | 0.58 | 0.51 | 0.98 | 0.44 | 1.02 | 1.31 | 0.86 | 0.79 | 1.09 | 1.02 | 0.55 | 0.86 | 0.34 | 0.65 | 1.94 | 0.98 | 0.82 | 0.14 | 0.84 | 1.41 |
| 4.85 | 3.43 | 0.88 | 0.74 | 2.85 | 0.57 | 2.48 | 1.37 | 0.54 | 1.01 | 1.29 | 1.08 | 1.18 | 1.12 | 1.23 | 1.27 | 1.12 | 0.53 | 0.49 | 1.17 | 0.51 | 1.07 | 1.39 | 1.06 | 0.86 | 1.03 | 1.08 | 0.07 | 0.73 | 0.63 | 0.73 | 1.92 | 0.78 | 0.88 | 0.31 | 0.74 | 1.32 |
| 4.95 | 2.48 | 0.96 | 0.83 | 2.57 | 0.60 | 1.97 | 1.30 | 0.82 | 1.03 | 1.18 | 1.04 | 1.15 | 1.12 | 1.19 | 1.29 | 1.19 | 0.55 | 0.41 | 0.87 | 0.42 | 0.95 | 1.34 | 1.24 | 0.92 | 1.11 | 0.94 | 0.70 | 0.83 | 1.16 | 0.52 | 2.29 | 0.92 | 0.64 | 0.56 | 0.66 | 1.01 |
| 5.05 | 3.12 | 0.96 | 0.90 | 2.74 | 0.46 | 1.83 | 1.47 | 0.60 | 1.06 | 1.12 | 0.95 | 1.10 | 1.06 | 1.12 | 1.29 | 1.15 | 0.69 | 0.43 | 0.99 | 0.35 | 0.91 | 1.10 | 1.74 | 0.79 | 1.54 | 0.80 | 0.80 | 0.95 | 0.88 | 0.50 | 2.02 | 1.13 | 0.81 | 0.76 | 0.60 | 0.96 |
| 5.15 | 3.00 | 0.95 | 0.76 | 2.05 | 0.61 | 1.82 | 1.23 | 0.70 | 1.08 | 1.01 | 1.05 | 1.09 | 1.09 | 1.09 | 1.26 | 1.09 | 0.64 | 0.46 | 0.91 | 0.41 | 0.90 | 1.36 | 1.97 | 0.71 | 1.66 | 0.79 | 0.82 | 0.88 | 1.50 | 0.58 | 2.00 | 0.95 | 0.76 | 0.94 | 0.56 | 0.86 |
| 5.25 | 2.77 | 0.96 | 0.71 | 2.31 | 0.99 | 1.61 | 1.41 | 0.71 | 1.09 | 0.98 | 1.01 | 1.00 | 1.09 | 1.06 | 1.24 | 1.04 | 0.71 | 0.60 | 0.78 | 0.37 | 0.85 | 1.47 | 2.23 | 1.16 | 1.65 | 0.74 | 1.13 | 0.99 | 1.62 | 0.49 | 2.31 | 1.05 | 0.71 | 1.04 | 0.57 | 0.89 |
| 5.35 | 2.28 | 1.01 | 0.74 | 1.87 | 0.57 | 1.74 | 1.35 | 0.67 | 1.11 | 0.95 | 1.04 | 0.97 | 1.04 | 1.05 | 1.17 | 0.97 | 0.56 | 0.45 | 0.84 | 0.51 | 0.88 | 0.93 | 2.12 | 1.17 | 1.65 | 0.98 | 1.57 | 0.90 | 2.07 | 0.52 | 2.34 | 1.22 | 0.67 | 1.71 | 0.56 | 0.83 |
| 5.45 | 2.30 | 1.05 | 0.71 | 1.44 | 0.52 | 1.71 | 1.33 | 0.66 | 1.10 | 0.92 | 1.04 | 1.00 | 1.06 | 1.02 | 1.07 | 1.01 | 0.58 | 0.47 | 0.90 | 0.51 | 0.73 | 1.10 | 1.70 | 1.49 | 1.77 | 0.93 | 1.42 | 1.03 | 2.39 | 0.51 | 1.83 | 1.14 | 0.79 | 1.98 | 0.60 | 0.84 |
| 5.55 | 2.53 | 1.03 | 0.69 | 1.86 | 0.68 | 1.59 | 1.16 | 0.74 | 1.08 | 0.90 | 1.07 | 1.04 | 1.05 | 1.04 | 1.05 | 1.05 | 0.55 | 0.57 | 0.95 | 0.42 | 0.81 | 1.01 | 2.25 | 1.26 | 1.63 | 0.94 | 1.87 | 1.39 | 2.73 | 0.70 | 1.57 | 1.30 | 0.80 | 1.83 | 0.61 | 0.80 |
| 5.65 | 1.95 | 1.07 | 0.79 | 1.17 | 0.68 | 1.64 | 1.22 | 0.64 | 1.06 | 0.91 | 0.98 | 0.98 | 1.06 | 1.01 | 0.98 | 1.02 | 0.57 | 0.69 | 0.83 | 0.55 | 0.79 | 0.98 | 2.66 | 0.97 | 1.69 | 0.86 | 2.15 | 1.44 | 2.40 | 0.75 | 2.15 | 1.18 | 0.76 | 2.27 | 0.69 | 0.72 |
| 5.75 | 1.60 | 1.08 | 1.04 | 1.48 | 0.73 | 1.46 | 1.15 | 0.62 | 1.06 | 0.93 | 1.05 | 0.99 | 1.02 | 1.06 | 0.96 | 1.15 | 0.74 | 0.75 | 0.91 | 0.50 | 0.80 | 0.71 | 2.07 | 1.29 | 1.83 | 0.89 | 2.49 | 1.13 | 2.41 | 0.80 | 1.51 | 1.41 | 0.87 | 2.13 | 0.71 | 0.71 |
| 5.85 | 1.59 | 1.12 | 0.74 | 1.34 | 0.73 | 1.41 | 1.10 | 0.76 | 1.06 | 0.89 | 1.08 | 1.06 | 1.10 | 1.08 | 0.97 | 1.10 | 0.77 | 0.75 | 0.91 | 0.67 | 0.82 | 0.64 | 2.07 | 1.32 | 1.50 | 0.93 | 2.09 | 1.55 | 2.40 | 0.82 | 1.78 | 1.11 | 0.92 | 2.05 | 0.70 | 0.73 |
| 5.95 | 1.14 | 1.04 | 0.77 | 0.97 | 0.62 | 0.86 | 1.03 | 0.67 | 1.03 | 0.92 | 1.13 | 1.11 | 1.05 | 1.07 | 0.96 | 1.06 | 0.72 | 0.80 | 0.82 | 0.64 | 0.89 | 0.44 | 1.91 | 1.10 | 1.53 | 0.99 | 1.81 | 1.36 | 2.15 | 0.98 | 1.80 | 1.22 | 0.79 | 2.00 | 0.75 | 0.78 |

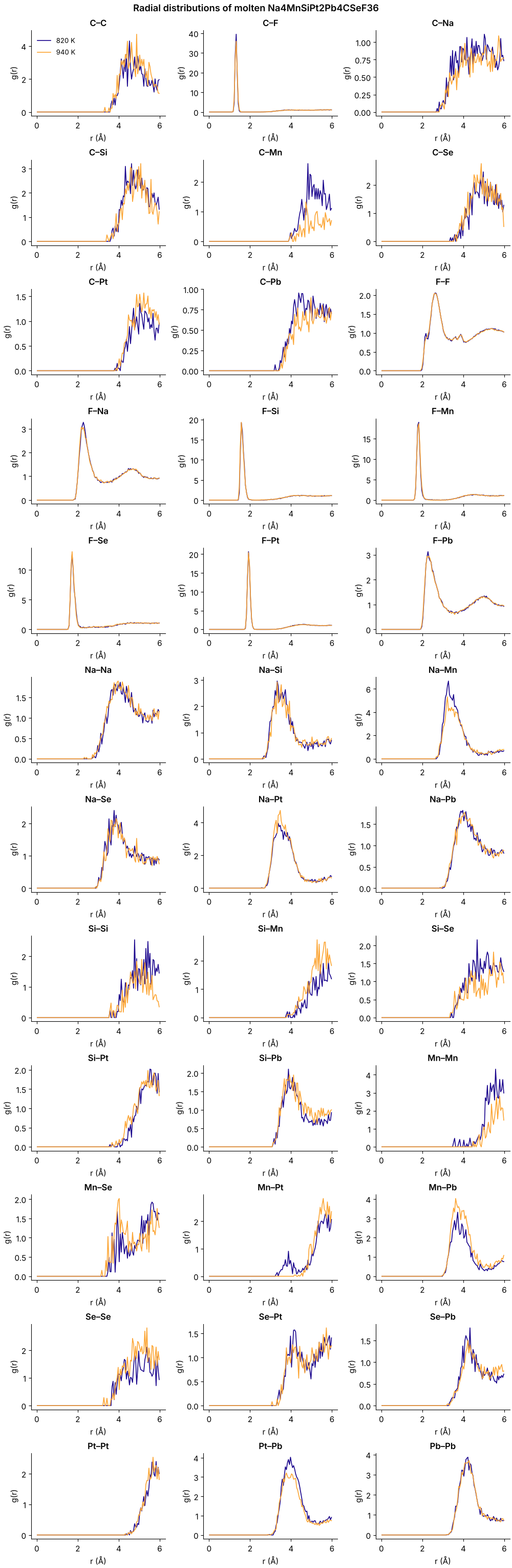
The radial distribution of each pair of elements in molten Na4MnSiPt2Pb4CSeF36, at 820 and 940 K.

The number of neighbours is the integral of 4πr²ρ g(r) out to the minimum after the first peak, on the finer steps. A peak under 0.8 doesn't count, and a pair is left out unless g(r), smoothed, then falls to under 1 and under 0.6 of the peak within the range gathered.

| T (K) | Pair | Peak (Å) | Height | Minimum (Å) | Of the second round the first | Of the first round the second |
| --- | --- | --- | --- | --- | --- | --- |
| 820 | C–F | 1.33 | 39.5 | 1.70 | 4.00 | 0.11 |
| 940 | C–F | 1.33 | 35.9 | 1.75 | 4.00 | 0.11 |
| 940 | C–Mn | 4.73 | 1.3 | 5.05 | 0.12 | 0.12 |
| 820 | F–F | 2.62 | 2.1 | 4.15 | 10.32 | 10.32 |
| 940 | F–F | 2.62 | 2.0 | 4.15 | 10.15 | 10.15 |
| 820 | F–Na | 2.27 | 3.3 | 3.35 | 0.74 | 6.69 |
| 940 | F–Na | 2.18 | 3.1 | 3.30 | 0.71 | 6.35 |
| 820 | F–Si | 1.58 | 19.2 | 2.45 | 0.14 | 4.89 |
| 940 | F–Si | 1.58 | 19.3 | 2.30 | 0.13 | 4.79 |
| 820 | F–Mn | 1.83 | 19.0 | 2.90 | 0.16 | 5.93 |
| 940 | F–Mn | 1.83 | 18.6 | 2.80 | 0.17 | 5.99 |
| 820 | F–Se | 1.73 | 12.7 | 2.45 | 0.12 | 4.45 |
| 940 | F–Se | 1.73 | 13.1 | 2.25 | 0.12 | 4.18 |
| 820 | F–Pt | 1.93 | 20.7 | 2.45 | 0.33 | 6.00 |
| 940 | F–Pt | 1.93 | 20.4 | 2.45 | 0.33 | 6.00 |
| 820 | F–Pb | 2.27 | 3.1 | 3.60 | 0.89 | 8.00 |
| 940 | F–Pb | 2.33 | 2.9 | 3.60 | 0.86 | 7.76 |
| 820 | Na–Na | 4.08 | 1.9 | 5.45 | 2.97 | 2.97 |
| 940 | Na–Na | 3.98 | 1.9 | 5.40 | 2.95 | 2.95 |
| 820 | Na–Si | 3.33 | 3.0 | 4.85 | 0.52 | 2.08 |
| 940 | Na–Si | 3.53 | 2.8 | 4.50 | 0.43 | 1.72 |
| 820 | Na–Mn | 3.28 | 6.7 | 5.10 | 0.98 | 3.90 |
| 940 | Na–Mn | 3.23 | 5.3 | 5.05 | 0.85 | 3.39 |
| 820 | Na–Se | 3.78 | 2.4 | 5.75 | 0.83 | 3.33 |
| 940 | Na–Se | 3.88 | 2.2 | 5.30 | 0.64 | 2.56 |
| 820 | Na–Pt | 3.38 | 4.0 | 5.35 | 1.67 | 3.34 |
| 940 | Na–Pt | 3.48 | 4.7 | 5.05 | 1.67 | 3.33 |
| 820 | Na–Pb | 3.98 | 1.8 | 5.65 | 2.83 | 2.83 |
| 940 | Na–Pb | 4.08 | 1.8 | 5.50 | 2.61 | 2.61 |
| 820 | Si–Pb | 3.88 | 2.1 | 5.20 | 1.96 | 0.49 |
| 940 | Si–Pb | 3.93 | 1.9 | 5.15 | 2.16 | 0.54 |
| 820 | Mn–Se | 3.93 | 1.7 | 4.55 | 0.16 | 0.16 |
| 940 | Mn–Se | 4.03 | 2.0 | 4.90 | 0.35 | 0.35 |
| 820 | Mn–Pb | 3.73 | 3.3 | 5.10 | 2.37 | 0.59 |
| 940 | Mn–Pb | 3.62 | 4.0 | 5.40 | 3.46 | 0.86 |
| 820 | Se–Pt | 4.17 | 1.6 | 5.00 | 0.69 | 0.34 |
| 820 | Se–Pb | 4.12 | 1.6 | 5.60 | 2.02 | 0.51 |
| 940 | Se–Pb | 4.23 | 1.5 | 5.35 | 1.62 | 0.41 |
| 820 | Pt–Pb | 3.98 | 4.0 | 5.35 | 3.87 | 1.94 |
| 940 | Pt–Pb | 3.78 | 3.2 | 5.40 | 3.27 | 1.64 |
| 820 | Pb–Pb | 4.23 | 3.9 | 5.80 | 4.32 | 4.32 |
| 940 | Pb–Pb | 4.28 | 3.7 | 5.80 | 4.22 | 4.22 |

### Diffusion

The mean squared displacement of C, in Å²:

| Time (ps) | 820 K | 940 K |
| --- | --- | --- |
| 0.1 | 0.22 | 0.26 |
| 0.2 | 0.76 | 0.88 |
| 0.3 | 1.41 | 1.66 |
| 0.4 | 2.08 | 2.47 |
| 0.7 | 3.85 | 4.60 |
| 1.2 | 6.13 | 7.29 |
| 1.9 | 8.55 | 10.62 |
| 3.1 | 12.12 | 16.09 |
| 5.0 | 18.27 | 23.64 |
| 7.5 | 24.82 | 31.24 |
| 10.0 | 30.56 | 38.71 |
| 12.5 | 38.06 | 47.20 |
| 15.0 | 44.62 | 56.17 |
| 17.5 | 51.81 | 63.91 |
| 20.0 | 60.33 | 72.31 |

The mean squared displacement of F, in Å²:

| Time (ps) | 820 K | 940 K |
| --- | --- | --- |
| 0.1 | 0.34 | 0.39 |
| 0.2 | 0.86 | 0.98 |
| 0.3 | 1.36 | 1.57 |
| 0.4 | 1.82 | 2.11 |
| 0.7 | 2.89 | 3.37 |
| 1.2 | 4.18 | 4.93 |
| 1.9 | 5.56 | 6.63 |
| 3.1 | 7.43 | 9.08 |
| 5.0 | 10.05 | 12.25 |
| 7.5 | 12.85 | 15.44 |
| 10.0 | 15.19 | 18.30 |
| 12.5 | 17.36 | 21.21 |
| 15.0 | 19.18 | 24.03 |
| 17.5 | 20.79 | 26.51 |
| 20.0 | 23.05 | 28.87 |

The mean squared displacement of Na, in Å²:

| Time (ps) | 820 K | 940 K |
| --- | --- | --- |
| 0.1 | 0.49 | 0.54 |
| 0.2 | 0.88 | 0.99 |
| 0.3 | 1.18 | 1.33 |
| 0.4 | 1.42 | 1.62 |
| 0.7 | 2.00 | 2.35 |
| 1.2 | 2.81 | 3.40 |
| 1.9 | 3.81 | 4.56 |
| 3.1 | 5.34 | 6.31 |
| 5.0 | 7.72 | 9.14 |
| 7.5 | 10.40 | 12.46 |
| 10.0 | 13.08 | 15.60 |
| 12.5 | 15.40 | 18.38 |
| 15.0 | 17.86 | 20.62 |
| 17.5 | 19.94 | 22.50 |
| 20.0 | 21.87 | 24.98 |

The mean squared displacement of Si, in Å²:

| Time (ps) | 820 K | 940 K |
| --- | --- | --- |
| 0.1 | 0.17 | 0.18 |
| 0.2 | 0.52 | 0.56 |
| 0.3 | 0.92 | 0.98 |
| 0.4 | 1.31 | 1.38 |
| 0.7 | 2.35 | 2.46 |
| 1.2 | 3.70 | 3.94 |
| 1.9 | 5.32 | 5.56 |
| 3.1 | 7.52 | 8.10 |
| 5.0 | 10.79 | 11.80 |
| 7.5 | 14.70 | 15.91 |
| 10.0 | 18.13 | 20.20 |
| 12.5 | 19.09 | 23.69 |
| 15.0 | 19.50 | 27.72 |
| 17.5 | 19.95 | 30.32 |
| 20.0 | 21.00 | 30.03 |

The mean squared displacement of Mn, in Å²:

| Time (ps) | 820 K | 940 K |
| --- | --- | --- |
| 0.1 | 0.11 | 0.12 |
| 0.2 | 0.30 | 0.32 |
| 0.3 | 0.45 | 0.48 |
| 0.4 | 0.56 | 0.62 |
| 0.7 | 0.83 | 0.95 |
| 1.2 | 1.17 | 1.42 |
| 1.9 | 1.52 | 1.95 |
| 3.1 | 2.02 | 2.78 |
| 5.0 | 2.74 | 4.08 |
| 7.5 | 3.40 | 5.57 |
| 10.0 | 4.20 | 6.68 |
| 12.5 | 5.14 | 7.64 |
| 15.0 | 6.13 | 8.27 |
| 17.5 | 6.76 | 9.03 |
| 20.0 | 6.92 | 9.74 |

The mean squared displacement of Se, in Å²:

| Time (ps) | 820 K | 940 K |
| --- | --- | --- |
| 0.1 | 0.13 | 0.15 |
| 0.2 | 0.40 | 0.46 |
| 0.3 | 0.71 | 0.83 |
| 0.4 | 1.01 | 1.18 |
| 0.7 | 1.79 | 2.15 |
| 1.2 | 2.80 | 3.49 |
| 1.9 | 3.78 | 5.04 |
| 3.1 | 5.15 | 7.43 |
| 5.0 | 7.60 | 10.63 |
| 7.5 | 10.86 | 14.23 |
| 10.0 | 14.04 | 18.06 |
| 12.5 | 16.74 | 22.69 |
| 15.0 | 18.94 | 27.75 |
| 17.5 | 21.69 | 32.22 |
| 20.0 | 25.73 | 37.44 |

The mean squared displacement of Pt, in Å²:

| Time (ps) | 820 K | 940 K |
| --- | --- | --- |
| 0.1 | 0.06 | 0.07 |
| 0.2 | 0.19 | 0.22 |
| 0.3 | 0.32 | 0.38 |
| 0.4 | 0.44 | 0.53 |
| 0.7 | 0.70 | 0.90 |
| 1.2 | 1.03 | 1.34 |
| 1.9 | 1.37 | 1.75 |
| 3.1 | 1.83 | 2.32 |
| 5.0 | 2.49 | 3.20 |
| 7.5 | 3.16 | 4.15 |
| 10.0 | 3.67 | 5.06 |
| 12.5 | 4.35 | 6.14 |
| 15.0 | 4.60 | 6.81 |
| 17.5 | 4.83 | 7.59 |
| 20.0 | 5.49 | 8.55 |

The mean squared displacement of Pb, in Å²:

| Time (ps) | 820 K | 940 K |
| --- | --- | --- |
| 0.1 | 0.08 | 0.09 |
| 0.2 | 0.24 | 0.28 |
| 0.3 | 0.38 | 0.46 |
| 0.4 | 0.51 | 0.63 |
| 0.7 | 0.82 | 1.05 |
| 1.2 | 1.19 | 1.59 |
| 1.9 | 1.62 | 2.15 |
| 3.1 | 2.22 | 2.92 |
| 5.0 | 3.03 | 4.19 |
| 7.5 | 4.12 | 5.62 |
| 10.0 | 5.13 | 6.88 |
| 12.5 | 6.04 | 8.30 |
| 15.0 | 6.99 | 9.81 |
| 17.5 | 7.46 | 11.14 |
| 20.0 | 8.43 | 12.37 |

D is a sixth of the slope between a tenth and four tenths of the run, with an error from resampling the atoms. The table has it in 10⁻⁵ cm²/s, which is a tenth of an Å²/ps.

| Element | 820 K | 940 K |
| --- | --- | --- |
| C | 4.62 ± 1.54 | 5.45 ± 0.59 |
| F | 1.40 ± 0.12 | 1.85 ± 0.11 |
| Na | 1.58 ± 0.22 | 1.73 ± 0.25 |
| Si | 1.01 ± 0.20 | 2.17 ± 0.63 |
| Mn | 0.50 ± 0.12 | 0.61 ± 0.11 |
| Se | 1.93 ± 0.74 | 3.00 ± 0.64 |
| Pt | 0.32 ± 0.04 | 0.59 ± 0.13 |
| Pb | 0.59 ± 0.08 | 0.92 ± 0.12 |

### Ionic conductivity

If the ions moved independently with their nominal charges, σ would be Σ N q² D / (V kT), which is 16.02 S/cm when q is in e, D in Å²/ps, V in Å³ and kT in eV. At 820 K that is 16.02 × (8 × 4² × 0.4624 + 288 × 1² × 0.1402 + 32 × 1² × 0.1579 + 8 × 4² × 0.1012 + 8 × 4² × 0.0505 + 8 × 4² × 0.1928 + 16 × 4² × 0.0316 + 32 × 2² × 0.0590)/(7651 × 0.0707) = 4.87 S/cm. Ions that are bound in a complex move together and carry less. So the second value uses the growth of the squared total dipole, Σ q r, between 1 and 3 ps, in the place of 6 t Σ N q² D. Its error is from five blocks.

| T (K) | Independent (S/cm) | Dipole's growth over 6 t V (e²/Å ps) | Together (S/cm) |
| --- | --- | --- | --- |
| 820 | 4.87 ± 0.66 | 2.46e-3 ± 1.03e-3 | 0.56 ± 0.23 |
| 940 | 5.79 ± 0.37 | 3.03e-3 ± 7.74e-4 | 0.60 ± 0.15 |

### Viscosity

The viscosity is V/kT times the integral of a shear stress's correlation with itself. Five independent shear stresses were followed, each in two halves of the run, and the error is the standard error of those ten. The table has the integral in mPa s against its upper limit.

| Limit (ps) | 820 K | 940 K |
| --- | --- | --- |
| 0.2 | 0.95 ± 0.07 | 0.96 ± 0.06 |
| 0.4 | 1.14 ± 0.13 | 1.24 ± 0.11 |
| 0.6 | 1.33 ± 0.18 | 1.46 ± 0.16 |
| 0.8 | 1.43 ± 0.23 | 1.65 ± 0.23 |
| 1.0 | 1.50 ± 0.26 | 1.77 ± 0.27 |
| 1.2 | 1.58 ± 0.31 | 1.96 ± 0.31 |
| 1.4 | 1.68 ± 0.32 | 2.08 ± 0.34 |
| 1.6 | 1.70 ± 0.35 | 2.21 ± 0.36 |
| 1.8 | 1.75 ± 0.36 | 2.32 ± 0.42 |
| 2.0 | 1.81 ± 0.37 | 2.42 ± 0.47 |
| 2.2 | 1.83 ± 0.37 | 2.51 ± 0.51 |
| 2.4 | 1.87 ± 0.37 | 2.63 ± 0.55 |
| 2.6 | 1.88 ± 0.37 | 2.76 ± 0.60 |
| 2.8 | 1.91 ± 0.38 | 2.86 ± 0.64 |
| 3.0 | 1.97 ± 0.39 | 2.95 ± 0.66 |
| 3.2 | 2.09 ± 0.42 | 3.04 ± 0.69 |
| 3.4 | 2.16 ± 0.44 | 3.09 ± 0.72 |
| 3.6 | 2.25 ± 0.49 | 3.14 ± 0.76 |
| 3.8 | 2.29 ± 0.53 | 3.18 ± 0.78 |
| 4.0 | 2.30 ± 0.56 | 3.24 ± 0.79 |

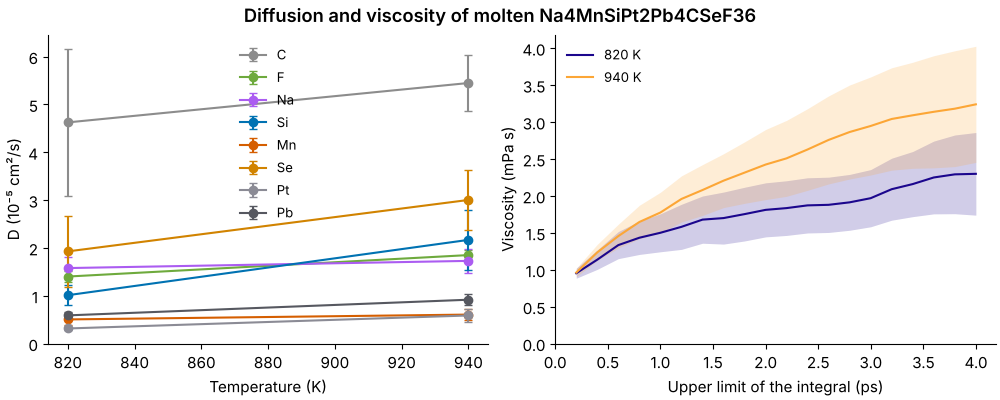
Each element's diffusion coefficient in molten Na4MnSiPt2Pb4CSeF36 against temperature (left), and the Green–Kubo integral of its shear stress with its standard error (right). Its noise grows with the limit, so a viscosity is read from the first stretch that rises by under 15%, if there is one, and leaves out any later drift.

Noise grows with the limit, so the value taken is the mean over the first stretch, from 0.6, 1, 1.4 or 2 ps to twice that, in which the integral rises by under 15%. Half that stretch's change is added to its error in quadrature. Failing such a stretch the last is used, and gives only a lower limit if the rise is larger than the error. At 820 K it is 1.80 ± 0.38 mPa s, from 1.4 to 2.8 ps. At 940 K it is over 2.89 ± 0.77 mPa s, from 2 to 4 ps.

## Valence photoemission of Na4MnSiPt2Pb4CSeF36, polymorph F3

An X-ray ejects a valence electron from close to a nucleus, where its orbital is much as in the free atom. So the spectrum is the density of filled states, with each element's s, p, d and f parts weighted by that atomic shell's cross-section: I(E) = Σ (σ/s) × D(E), with s the share that is explained below. The weights fall at different rates as the photons harden, so two photon energies tell the orbitals apart.

The states are from r²SCAN+U, at a cutoff of 500 eV, on the structure that r²SCAN+rVV10 relaxed, and are repeated in LAK, a meta-GGA of another design, for an error bar. Their energies are Kohn–Sham levels, which put localised bands at too small a binding energy. Spin–orbit splitting, satellites, lifetimes and the angle of emission are left out. Spectra are broadened to 0.6 eV at half height.

A cross-section is for a whole electron, while D(E) counts only the part of each state that lies inside the atoms' spheres. So each cross-section is divided by the share of the free atom's orbital that lies inside the same sphere. That is rough where the share is small, as for a cation's empty outer shells.

Nothing bound by more than 34 eV is shown.

Ordering of polymorph F3: F3-1, P1, 50 atoms, standing for orderings with 84% of the polymorph's weight at 300 K.

Spins in F3-1 are parallel (ferromagnetic), as relaxed, which need not be the lowest order; in NaMnF4 are parallel (ferromagnetic), as relaxed, which need not be the lowest order. U − J is 2.5 eV on Mn (set by HSE06's moment), in r²SCAN and LAK alike. The orbitals' filling isn't controlled, so a shell that can be filled in several ways need not be in the lowest, or in the same one in every run.

They made up the lowest mixture of competing phases at 0 K in the learned potential of the structure search. DFT may favour another mixture, so a sample that split could hold other phases, with other spectra.

The cross-sections are calculated for free atoms in their ground configurations, in the Hartree–Fock–Slater model, without relativity. For each electron of a shell l they are σ = (4π²αω/3)[l R(l − 1)² + (l + 1) R(l + 1)²]/(2l + 1), with R the radial dipole integral to the continuum. Each orbital is given the cross-section of the element's outermost shell of that kind. Where the filled s or p shell beneath is in the valence too, states within 6 eV of that deep band's peak are given the deep shell's cross-section instead. A d or f part with no such shell in the valence is mostly the neighbours' tails, and gets no weight.

| Shell | Level in the free atom (eV) | Barns per electron at 1.5 keV | Barns per electron at 6 keV | Radius set for the sphere (Å) | Share inside it |
| --- | --- | --- | --- | --- | --- |
| C 2s | -17.5 | 317 | 5.13 | 0.85 | 0.617 |
| C 2p | -9.0 | 10.3 | 0.0411 | 0.85 | 0.543 |
| F 2s | -35.9 | 1400 | 29.8 | 0.85 | 0.908 |
| F 2p | -17.0 | 126 | 0.679 | 0.85 | 0.846 |
| Na 3p | -3.0 | 5.25 | 0.0344 | 1.45 | 0.0663 |
| Na 2p | -36.3 | 423 | 2.74 | 1.45 | 0.999 |
| Si 3s | -13.6 | 538 | 16.4 | 1.11 | 0.571 |
| Si 3p | -6.5 | 92.5 | 0.771 | 1.11 | 0.358 |
| Mn 4s | -7.2 | 308 | 14.9 | 1.39 | 0.402 |
| Mn 4p | -3.6 | 81 | 1.36 | 1.39 | 0.135 |
| Mn 3d | -12.1 | 278 | 1.03 | 1.39 | 0.973 |
| Se 4s | -20.4 | 1070 | 63.6 | 1.2 | 0.805 |
| Se 4p | -9.6 | 695 | 18 | 1.2 | 0.602 |
| Pt 6s | -6.4 | 265 | 20.5 | 1.36 | 0.286 |
| Pt 6p | -3.3 | 84.2 | 5.91 | 1.36 | 0.0683 |
| Pt 5d | -11.4 | 2360 | 83.9 | 1.36 | 0.923 |
| Pb 6s | -12.1 | 567 | 44.1 | 1.45 | 0.658 |
| Pb 6p | -5.8 | 339 | 24.6 | 1.45 | 0.385 |
| Pb 5d | -30.8 | 3830 | 153 | 1.45 | 0.992 |
| Na 3s | -5.1 | 85.5 | 2.13 | 1.45 | 0.228 |

### Na4MnSiPt2Pb4CSeF36, polymorph F3, ordering F3-1

In r²SCAN+U, on a 4×3×3 mesh, the highest filled level is at -0.3046 eV. The settings and the last cycles are below, and then, as a sample of VASP's projections, those of the highest filled band of spin up at the first k-point. The atoms are 1 C, 36 F, 4 Na, 1 Si, 1 Mn, 1 Se, 2 Pt, 4 Pb, in that order.

```
ENCUT = 500
ISMEAR = 0
SIGMA = 0.03
ISPIN = 2
LDAU = True
LDAUL = -1 -1 -1 -1 2 -1 -1 -1
LDAUU = 0.0 0.0 0.0 0.0 2.5 0.0 0.0 0.0
METAGGA = R2SCAN
LORBIT = 1
RWIGS = 0.85 0.85 1.45 1.11 1.39 1.2 1.36 1.45

       N       E                     dE             d eps       ncg     rms          rms(c)
DAV:  20    -0.622493470343E+03    0.10996E-03   -0.41302E-04 23568   0.114E-01    0.341E-02
DAV:  21    -0.622493459701E+03    0.10642E-04   -0.79668E-05 13320   0.844E-02
   1 F= -.62249346E+03 E0= -.62249346E+03  d E =-.118083E-10  mag=     3.0000

band   206 # energy   -0.31132321 # occ.  1.00000000
ion      s     py     pz     px    dxy    dyz    dz2    dxz  x2-y2  fy3x2   fxyz   fyz2    fz3   fxz2   fzx2    fx3    tot
    1  0.000  0.000  0.000  0.000  0.000  0.000  0.000  0.000  0.000  0.000  0.000  0.000  0.000  0.000  0.000  0.000  0.000
    2  0.000  0.000  0.004  0.007  0.000  0.000  0.000  0.000  0.000  0.000  0.000  0.000  0.000  0.000  0.000  0.000  0.011
    3  0.000  0.000  0.000  0.000  0.000  0.000  0.000  0.000  0.000  0.000  0.000  0.000  0.000  0.000  0.000  0.000  0.000
    4  0.000  0.001  0.001  0.005  0.000  0.000  0.000  0.000  0.000  0.000  0.000  0.000  0.000  0.000  0.000  0.000  0.007
    5  0.000  0.000  0.000  0.002  0.000  0.000  0.000  0.000  0.000  0.000  0.000  0.000  0.000  0.000  0.000  0.000  0.002
    6  0.000  0.000  0.000  0.000  0.000  0.000  0.000  0.000  0.000  0.000  0.000  0.000  0.000  0.000  0.000  0.000  0.000
    7  0.000  0.001  0.000  0.001  0.000  0.000  0.000  0.000  0.000  0.000  0.000  0.000  0.000  0.000  0.000  0.000  0.002
    8  0.000  0.000  0.000  0.000  0.000  0.000  0.000  0.000  0.000  0.000  0.000  0.000  0.000  0.000  0.000  0.000  0.000
    9  0.000  0.000  0.000  0.000  0.000  0.000  0.000  0.000  0.000  0.000  0.000  0.000  0.000  0.000  0.000  0.000  0.001
   10  0.000  0.026  0.012  0.001  0.000  0.000  0.000  0.000  0.000  0.000  0.000  0.000  0.000  0.000  0.000  0.000  0.039
   11  0.000  0.000  0.000  0.000  0.000  0.000  0.000  0.000  0.000  0.000  0.000  0.000  0.000  0.000  0.000  0.000  0.000
   12  0.000  0.032  0.013  0.000  0.000  0.000  0.000  0.000  0.000  0.000  0.000  0.000  0.000  0.000  0.000  0.000  0.046
   13  0.000  0.000  0.000  0.000  0.000  0.000  0.000  0.000  0.000  0.000  0.000  0.000  0.000  0.000  0.000  0.000  0.000
   14  0.000  0.000  0.000  0.000  0.000  0.000  0.000  0.000  0.000  0.000  0.000  0.000  0.000  0.000  0.000  0.000  0.000
   15  0.000  0.002  0.000  0.009  0.000  0.000  0.000  0.000  0.000  0.000  0.000  0.000  0.000  0.000  0.000  0.000  0.011
   16  0.000  0.008  0.000  0.010  0.000  0.000  0.000  0.000  0.000  0.000  0.000  0.000  0.000  0.000  0.000  0.000  0.018
   17  0.000  0.000  0.001  0.000  0.000  0.000  0.000  0.000  0.000  0.000  0.000  0.000  0.000  0.000  0.000  0.000  0.002
   18  0.000  0.000  0.000  0.000  0.000  0.000  0.000  0.000  0.000  0.000  0.000  0.000  0.000  0.000  0.000  0.000  0.000
   19  0.000  0.004  0.012  0.000  0.000  0.000  0.000  0.000  0.000  0.000  0.000  0.000  0.000  0.000  0.000  0.000  0.016
   20  0.000  0.003  0.019  0.000  0.000  0.000  0.000  0.000  0.000  0.000  0.000  0.000  0.000  0.000  0.000  0.000  0.022
   21  0.000  0.001  0.000  0.000  0.000  0.000  0.000  0.000  0.000  0.000  0.000  0.000  0.000  0.000  0.000  0.000  0.001
   22  0.000  0.000  0.000  0.000  0.000  0.000  0.000  0.000  0.000  0.000  0.000  0.000  0.000  0.000  0.000  0.000  0.000
   23  0.000  0.000  0.000  0.000  0.000  0.000  0.000  0.000  0.000  0.000  0.000  0.000  0.000  0.000  0.000  0.000  0.000
   24  0.000  0.016  0.015  0.023  0.000  0.000  0.000  0.000  0.000  0.000  0.000  0.000  0.000  0.000  0.000  0.000  0.054
   25  0.000  0.000  0.001  0.000  0.000  0.000  0.000  0.000  0.000  0.000  0.000  0.000  0.000  0.000  0.000  0.000  0.001
   26  0.000  0.004  0.001  0.007  0.000  0.000  0.000  0.000  0.000  0.000  0.000  0.000  0.000  0.000  0.000  0.000  0.011
   27  0.000  0.011  0.007  0.019  0.000  0.000  0.000  0.000  0.000  0.000  0.000  0.000  0.000  0.000  0.000  0.000  0.037
   28  0.000  0.000  0.000  0.000  0.000  0.000  0.000  0.000  0.000  0.000  0.000  0.000  0.000  0.000  0.000  0.000  0.000
   29  0.000  0.003  0.000  0.039  0.000  0.000  0.000  0.000  0.000  0.000  0.000  0.000  0.000  0.000  0.000  0.000  0.042
   30  0.000  0.000  0.000  0.000  0.000  0.000  0.000  0.000  0.000  0.000  0.000  0.000  0.000  0.000  0.000  0.000  0.000
   31  0.000  0.000  0.000  0.000  0.000  0.000  0.000  0.000  0.000  0.000  0.000  0.000  0.000  0.000  0.000  0.000  0.000
   32  0.000  0.000  0.000  0.000  0.000  0.000  0.000  0.000  0.000  0.000  0.000  0.000  0.000  0.000  0.000  0.000  0.001
   33  0.000  0.000  0.000  0.000  0.000  0.000  0.000  0.000  0.000  0.000  0.000  0.000  0.000  0.000  0.000  0.000  0.000
   34  0.000  0.001  0.000  0.007  0.000  0.000  0.000  0.000  0.000  0.000  0.000  0.000  0.000  0.000  0.000  0.000  0.009
   35  0.000  0.001  0.000  0.000  0.000  0.000  0.000  0.000  0.000  0.000  0.000  0.000  0.000  0.000  0.000  0.000  0.001
   36  0.000  0.001  0.000  0.051  0.000  0.000  0.000  0.000  0.000  0.000  0.000  0.000  0.000  0.000  0.000  0.000  0.052
   37  0.000  0.000  0.000  0.000  0.000  0.000  0.000  0.000  0.000  0.000  0.000  0.000  0.000  0.000  0.000  0.000  0.000
   38  0.000  0.000  0.000  0.000  0.000  0.000  0.000  0.000  0.000  0.000  0.000  0.000  0.000  0.000  0.000  0.000  0.000
   39  0.000  0.000  0.000  0.000  0.000  0.000  0.000  0.000  0.000  0.000  0.000  0.000  0.000  0.000  0.000  0.000  0.001
   40  0.000  0.000  0.000  0.000  0.000  0.000  0.000  0.000  0.000  0.000  0.000  0.000  0.000  0.000  0.000  0.000  0.000
   41  0.000  0.000  0.000  0.000  0.000  0.000  0.000  0.000  0.000  0.000  0.000  0.000  0.000  0.000  0.000  0.000  0.001
   42  0.000  0.000  0.000  0.000  0.000  0.000  0.000  0.000  0.000  0.000  0.000  0.000  0.000  0.000  0.000  0.000  0.000
   43  0.000  0.000  0.000  0.000  0.000  0.000  0.000  0.000  0.000  0.000  0.000  0.000  0.000  0.000  0.000  0.000  0.000
   44  0.000  0.000  0.000  0.000  0.000  0.000  0.000  0.000  0.000  0.000  0.000  0.000  0.000  0.000  0.000  0.000  0.000
   45  0.000  0.000  0.000  0.000  0.017  0.001  0.066  0.089  0.015  0.000  0.000  0.000  0.000  0.000  0.000  0.000  0.188
   46  0.000  0.000  0.000  0.000  0.184  0.001  0.008  0.060  0.025  0.000  0.000  0.000  0.000  0.000  0.000  0.000  0.278
   47  0.020  0.001  0.000  0.000  0.000  0.000  0.000  0.000  0.000  0.000  0.000  0.000  0.000  0.000  0.000  0.000  0.022
   48  0.004  0.000  0.000  0.000  0.000  0.000  0.000  0.000  0.000  0.000  0.000  0.000  0.000  0.000  0.000  0.000  0.004
   49  0.006  0.001  0.000  0.001  0.000  0.000  0.000  0.000  0.000  0.000  0.000  0.000  0.000  0.000  0.000  0.000  0.008
   50  0.001  0.000  0.000  0.000  0.000  0.000  0.000  0.000  0.000  0.000  0.000  0.000  0.000  0.000  0.000  0.000  0.002
tot    0.033  0.117  0.090  0.182  0.201  0.002  0.075  0.149  0.041  0.000  0.000  0.000  0.000  0.000  0.000  0.000  0.892
```

In LAK+U, on a 4×3×3 mesh, the highest filled level is at -0.3447 eV. The settings and the last cycles are below, and then, as a sample of VASP's projections, those of the highest filled band of spin up at the first k-point. The atoms are 1 C, 36 F, 4 Na, 1 Si, 1 Mn, 1 Se, 2 Pt, 4 Pb, in that order.

```
ENCUT = 500
ISMEAR = 0
SIGMA = 0.03
ISPIN = 2
LDAU = True
LDAUL = -1 -1 -1 -1 2 -1 -1 -1
LDAUU = 0.0 0.0 0.0 0.0 2.5 0.0 0.0 0.0
METAGGA = LAK
LORBIT = 1
RWIGS = 0.85 0.85 1.45 1.11 1.39 1.2 1.36 1.45

       N       E                     dE             d eps       ncg     rms          rms(c)
DAV:  27     0.147913850686E+03   -0.78956E-04   -0.29139E-05 13272   0.512E-02    0.730E-02
DAV:  28     0.147913838425E+03   -0.12261E-04   -0.46994E-05 13720   0.541E-02
   1 F= 0.14791384E+03 E0= 0.14791384E+03  d E =-.156775E-37  mag=    -3.0014

band   203 # energy   -0.35866114 # occ.  1.00000000
ion      s     py     pz     px    dxy    dyz    dz2    dxz  x2-y2  fy3x2   fxyz   fyz2    fz3   fxz2   fzx2    fx3    tot
    1  0.000  0.000  0.000  0.000  0.000  0.000  0.000  0.000  0.000  0.000  0.000  0.000  0.000  0.000  0.000  0.000  0.000
    2  0.000  0.001  0.006  0.013  0.000  0.000  0.000  0.000  0.000  0.000  0.000  0.000  0.000  0.000  0.000  0.000  0.019
    3  0.000  0.000  0.000  0.000  0.000  0.000  0.000  0.000  0.000  0.000  0.000  0.000  0.000  0.000  0.000  0.000  0.000
    4  0.000  0.001  0.001  0.007  0.000  0.000  0.000  0.000  0.000  0.000  0.000  0.000  0.000  0.000  0.000  0.000  0.008
    5  0.000  0.001  0.000  0.004  0.000  0.000  0.000  0.000  0.000  0.000  0.000  0.000  0.000  0.000  0.000  0.000  0.004
    6  0.000  0.000  0.000  0.000  0.000  0.000  0.000  0.000  0.000  0.000  0.000  0.000  0.000  0.000  0.000  0.000  0.000
    7  0.000  0.001  0.002  0.001  0.000  0.000  0.000  0.000  0.000  0.000  0.000  0.000  0.000  0.000  0.000  0.000  0.004
    8  0.000  0.000  0.000  0.000  0.000  0.000  0.000  0.000  0.000  0.000  0.000  0.000  0.000  0.000  0.000  0.000  0.000
    9  0.000  0.000  0.000  0.000  0.000  0.000  0.000  0.000  0.000  0.000  0.000  0.000  0.000  0.000  0.000  0.000  0.001
   10  0.000  0.030  0.007  0.002  0.000  0.000  0.000  0.000  0.000  0.000  0.000  0.000  0.000  0.000  0.000  0.000  0.039
   11  0.000  0.000  0.000  0.000  0.000  0.000  0.000  0.000  0.000  0.000  0.000  0.000  0.000  0.000  0.000  0.000  0.000
   12  0.000  0.041  0.008  0.001  0.000  0.000  0.000  0.000  0.000  0.000  0.000  0.000  0.000  0.000  0.000  0.000  0.050
   13  0.000  0.000  0.000  0.000  0.000  0.000  0.000  0.000  0.000  0.000  0.000  0.000  0.000  0.000  0.000  0.000  0.001
   14  0.000  0.000  0.000  0.000  0.000  0.000  0.000  0.000  0.000  0.000  0.000  0.000  0.000  0.000  0.000  0.000  0.000
   15  0.000  0.001  0.004  0.019  0.000  0.000  0.000  0.000  0.000  0.000  0.000  0.000  0.000  0.000  0.000  0.000  0.024
   16  0.000  0.015  0.000  0.017  0.000  0.000  0.000  0.000  0.000  0.000  0.000  0.000  0.000  0.000  0.000  0.000  0.032
   17  0.000  0.001  0.000  0.001  0.000  0.000  0.000  0.000  0.000  0.000  0.000  0.000  0.000  0.000  0.000  0.000  0.003
   18  0.000  0.000  0.000  0.000  0.000  0.000  0.000  0.000  0.000  0.000  0.000  0.000  0.000  0.000  0.000  0.000  0.000
   19  0.000  0.000  0.009  0.001  0.000  0.000  0.000  0.000  0.000  0.000  0.000  0.000  0.000  0.000  0.000  0.000  0.010
   20  0.000  0.000  0.016  0.003  0.000  0.000  0.000  0.000  0.000  0.000  0.000  0.000  0.000  0.000  0.000  0.000  0.019
   21  0.000  0.001  0.000  0.000  0.000  0.000  0.000  0.000  0.000  0.000  0.000  0.000  0.000  0.000  0.000  0.000  0.001
   22  0.000  0.000  0.000  0.000  0.000  0.000  0.000  0.000  0.000  0.000  0.000  0.000  0.000  0.000  0.000  0.000  0.000
   23  0.000  0.000  0.000  0.000  0.000  0.000  0.000  0.000  0.000  0.000  0.000  0.000  0.000  0.000  0.000  0.000  0.001
   24  0.000  0.009  0.009  0.005  0.000  0.000  0.000  0.000  0.000  0.000  0.000  0.000  0.000  0.000  0.000  0.000  0.024
   25  0.000  0.000  0.002  0.000  0.000  0.000  0.000  0.000  0.000  0.000  0.000  0.000  0.000  0.000  0.000  0.000  0.002
   26  0.000  0.009  0.001  0.002  0.000  0.000  0.000  0.000  0.000  0.000  0.000  0.000  0.000  0.000  0.000  0.000  0.012
   27  0.000  0.005  0.004  0.003  0.000  0.000  0.000  0.000  0.000  0.000  0.000  0.000  0.000  0.000  0.000  0.000  0.012
   28  0.000  0.000  0.000  0.000  0.000  0.000  0.000  0.000  0.000  0.000  0.000  0.000  0.000  0.000  0.000  0.000  0.000
   29  0.000  0.003  0.000  0.049  0.000  0.000  0.000  0.000  0.000  0.000  0.000  0.000  0.000  0.000  0.000  0.000  0.053
   30  0.000  0.000  0.000  0.000  0.000  0.000  0.000  0.000  0.000  0.000  0.000  0.000  0.000  0.000  0.000  0.000  0.000
   31  0.000  0.000  0.000  0.000  0.000  0.000  0.000  0.000  0.000  0.000  0.000  0.000  0.000  0.000  0.000  0.000  0.000
   32  0.000  0.000  0.001  0.000  0.000  0.000  0.000  0.000  0.000  0.000  0.000  0.000  0.000  0.000  0.000  0.000  0.001
   33  0.000  0.000  0.000  0.000  0.000  0.000  0.000  0.000  0.000  0.000  0.000  0.000  0.000  0.000  0.000  0.000  0.000
   34  0.000  0.003  0.000  0.003  0.000  0.000  0.000  0.000  0.000  0.000  0.000  0.000  0.000  0.000  0.000  0.000  0.006
   35  0.000  0.001  0.000  0.000  0.000  0.000  0.000  0.000  0.000  0.000  0.000  0.000  0.000  0.000  0.000  0.000  0.001
   36  0.000  0.001  0.000  0.068  0.000  0.000  0.000  0.000  0.000  0.000  0.000  0.000  0.000  0.000  0.000  0.000  0.069
   37  0.000  0.000  0.000  0.000  0.000  0.000  0.000  0.000  0.000  0.000  0.000  0.000  0.000  0.000  0.000  0.000  0.000
   38  0.000  0.000  0.000  0.000  0.000  0.000  0.000  0.000  0.000  0.000  0.000  0.000  0.000  0.000  0.000  0.000  0.001
   39  0.000  0.000  0.000  0.000  0.000  0.000  0.000  0.000  0.000  0.000  0.000  0.000  0.000  0.000  0.000  0.000  0.001
   40  0.000  0.000  0.000  0.000  0.000  0.000  0.000  0.000  0.000  0.000  0.000  0.000  0.000  0.000  0.000  0.000  0.000
   41  0.000  0.000  0.000  0.000  0.000  0.000  0.000  0.000  0.000  0.000  0.000  0.000  0.000  0.000  0.000  0.000  0.001
   42  0.000  0.000  0.000  0.000  0.000  0.000  0.000  0.000  0.000  0.000  0.000  0.000  0.000  0.000  0.000  0.000  0.000
   43  0.000  0.000  0.000  0.000  0.000  0.000  0.000  0.000  0.000  0.000  0.000  0.000  0.000  0.000  0.000  0.000  0.000
   44  0.000  0.000  0.000  0.000  0.000  0.000  0.000  0.000  0.000  0.000  0.000  0.000  0.000  0.000  0.000  0.000  0.000
   45  0.000  0.000  0.000  0.000  0.000  0.003  0.052  0.049  0.000  0.000  0.000  0.000  0.000  0.000  0.000  0.000  0.103
   46  0.000  0.000  0.000  0.000  0.240  0.004  0.004  0.033  0.037  0.000  0.000  0.000  0.000  0.000  0.000  0.000  0.318
   47  0.040  0.001  0.000  0.000  0.000  0.000  0.000  0.000  0.000  0.000  0.000  0.000  0.000  0.000  0.000  0.000  0.042
   48  0.002  0.000  0.000  0.000  0.000  0.000  0.000  0.000  0.000  0.000  0.000  0.000  0.000  0.000  0.000  0.000  0.002
   49  0.010  0.001  0.000  0.001  0.000  0.000  0.000  0.000  0.000  0.000  0.000  0.000  0.000  0.000  0.000  0.000  0.013
   50  0.010  0.000  0.000  0.000  0.000  0.000  0.000  0.000  0.000  0.000  0.000  0.000  0.000  0.000  0.000  0.000  0.011
tot    0.063  0.127  0.071  0.201  0.241  0.008  0.056  0.082  0.037  0.000  0.000  0.000  0.000  0.000  0.000  0.000  0.889
```

The filled states of r²SCAN+U, per eV and atom, summed from VASP's projections with a Gaussian of standard deviation 0.15 eV, and the two spectra in barns per eV and atom, are below. Rows with next to no filled states are left out.

| Binding energy (eV) | C s | C p | C d | F s | F p | Na p | Si s | Si p | Si d | Mn s | Mn p | Mn d | Mn f | Se s | Se p | Se d | Pt s | Pt p | Pt d | Pt f | Pb s | Pb p | Pb d | At 1.5 keV | At 6 keV |
| --- | --- | --- | --- | --- | --- | --- | --- | --- | --- | --- | --- | --- | --- | --- | --- | --- | --- | --- | --- | --- | --- | --- | --- | --- | --- |
| -0.4 | 0.000 | 0.000 | 0.000 | 0.000 | 0.002 | 0.000 | 0.000 | 0.000 | 0.000 | 0.000 | 0.000 | 0.000 | 0.000 | 0.000 | 0.000 | 0.000 | 0.000 | 0.000 | 0.002 | 0.000 | 0.000 | 0.000 | 0.000 | 65.3 | 2.3 |
| -0.2 | 0.000 | 0.000 | 0.000 | 0.000 | 0.033 | 0.000 | 0.000 | 0.000 | 0.000 | 0.000 | 0.000 | 0.000 | 0.000 | 0.000 | 0.000 | 0.000 | 0.000 | 0.000 | 0.042 | 0.000 | 0.003 | 0.000 | 0.000 | 215 | 7.57 |
| 0.0 | 0.000 | 0.000 | 0.000 | 0.000 | 0.153 | 0.001 | 0.000 | 0.000 | 0.000 | 0.000 | 0.000 | 0.000 | 0.000 | 0.000 | 0.000 | 0.000 | 0.000 | 0.000 | 0.198 | 0.000 | 0.013 | 0.001 | 0.000 | 404 | 14.3 |
| 0.2 | 0.000 | 0.000 | 0.000 | 0.000 | 0.171 | 0.001 | 0.000 | 0.000 | 0.000 | 0.000 | 0.000 | 0.000 | 0.000 | 0.000 | 0.000 | 0.000 | 0.000 | 0.000 | 0.224 | 0.000 | 0.016 | 0.001 | 0.000 | 450 | 16 |
| 0.4 | 0.000 | 0.000 | 0.000 | 0.000 | 0.085 | 0.000 | 0.000 | 0.000 | 0.000 | 0.000 | 0.000 | 0.000 | 0.000 | 0.000 | 0.000 | 0.000 | 0.000 | 0.000 | 0.092 | 0.000 | 0.016 | 0.002 | 0.000 | 326 | 11.9 |
| 0.6 | 0.000 | 0.000 | 0.000 | 0.000 | 0.084 | 0.000 | 0.000 | 0.000 | 0.000 | 0.000 | 0.000 | 0.001 | 0.000 | 0.002 | 0.001 | 0.000 | 0.000 | 0.000 | 0.038 | 0.000 | 0.027 | 0.004 | 0.001 | 191 | 7.34 |
| 0.8 | 0.000 | 0.000 | 0.000 | 0.001 | 0.101 | 0.000 | 0.000 | 0.000 | 0.000 | 0.000 | 0.000 | 0.001 | 0.000 | 0.007 | 0.004 | 0.001 | 0.000 | 0.000 | 0.020 | 0.000 | 0.026 | 0.003 | 0.001 | 120 | 4.91 |
| 1.0 | 0.000 | 0.000 | 0.000 | 0.001 | 0.097 | 0.000 | 0.000 | 0.000 | 0.000 | 0.000 | 0.000 | 0.001 | 0.000 | 0.008 | 0.005 | 0.001 | 0.000 | 0.000 | 0.012 | 0.000 | 0.019 | 0.002 | 0.000 | 89.3 | 3.72 |
| 1.2 | 0.000 | 0.000 | 0.000 | 0.001 | 0.091 | 0.000 | 0.000 | 0.000 | 0.000 | 0.000 | 0.000 | 0.002 | 0.000 | 0.003 | 0.002 | 0.000 | 0.000 | 0.000 | 0.010 | 0.000 | 0.022 | 0.002 | 0.000 | 77.3 | 3.03 |
| 1.4 | 0.000 | 0.000 | 0.000 | 0.001 | 0.160 | 0.000 | 0.000 | 0.000 | 0.000 | 0.000 | 0.000 | 0.004 | 0.000 | 0.001 | 0.001 | 0.000 | 0.000 | 0.000 | 0.008 | 0.000 | 0.020 | 0.002 | 0.001 | 81 | 2.56 |
| 1.6 | 0.000 | 0.000 | 0.000 | 0.001 | 0.427 | 0.001 | 0.000 | 0.000 | 0.000 | 0.000 | 0.000 | 0.012 | 0.000 | 0.001 | 0.000 | 0.000 | 0.000 | 0.000 | 0.005 | 0.000 | 0.013 | 0.002 | 0.001 | 98.1 | 2.23 |
| 1.8 | 0.000 | 0.000 | 0.000 | 0.001 | 0.555 | 0.001 | 0.000 | 0.000 | 0.000 | 0.000 | 0.000 | 0.022 | 0.001 | 0.000 | 0.000 | 0.000 | 0.000 | 0.000 | 0.005 | 0.000 | 0.010 | 0.002 | 0.001 | 121 | 2.09 |
| 2.0 | 0.000 | 0.000 | 0.000 | 0.000 | 0.694 | 0.002 | 0.000 | 0.000 | 0.000 | 0.000 | 0.000 | 0.026 | 0.001 | 0.000 | 0.000 | 0.000 | 0.000 | 0.000 | 0.006 | 0.001 | 0.007 | 0.002 | 0.001 | 147 | 2.13 |
| 2.2 | 0.000 | 0.000 | 0.000 | 0.000 | 0.970 | 0.002 | 0.000 | 0.000 | 0.000 | 0.000 | 0.001 | 0.018 | 0.002 | 0.000 | 0.000 | 0.000 | 0.000 | 0.000 | 0.008 | 0.002 | 0.005 | 0.003 | 0.002 | 170 | 2.25 |
| 2.4 | 0.000 | 0.000 | 0.000 | 0.000 | 0.976 | 0.003 | 0.000 | 0.000 | 0.000 | 0.000 | 0.001 | 0.012 | 0.004 | 0.000 | 0.000 | 0.000 | 0.000 | 0.000 | 0.006 | 0.003 | 0.005 | 0.003 | 0.002 | 181 | 2.35 |
| 2.6 | 0.000 | 0.000 | 0.000 | 0.001 | 0.992 | 0.003 | 0.000 | 0.001 | 0.000 | 0.000 | 0.001 | 0.008 | 0.006 | 0.000 | 0.000 | 0.000 | 0.000 | 0.001 | 0.005 | 0.004 | 0.005 | 0.004 | 0.003 | 182 | 2.44 |
| 2.8 | 0.000 | 0.000 | 0.000 | 0.001 | 0.983 | 0.003 | 0.000 | 0.001 | 0.000 | 0.000 | 0.002 | 0.006 | 0.006 | 0.000 | 0.000 | 0.000 | 0.000 | 0.002 | 0.004 | 0.005 | 0.005 | 0.005 | 0.003 | 174 | 2.46 |
| 3.0 | 0.000 | 0.000 | 0.000 | 0.001 | 0.805 | 0.003 | 0.000 | 0.001 | 0.001 | 0.000 | 0.002 | 0.005 | 0.005 | 0.000 | 0.000 | 0.001 | 0.000 | 0.002 | 0.003 | 0.005 | 0.005 | 0.007 | 0.003 | 153 | 2.33 |
| 3.2 | 0.000 | 0.000 | 0.000 | 0.001 | 0.581 | 0.002 | 0.000 | 0.000 | 0.001 | 0.000 | 0.001 | 0.004 | 0.003 | 0.000 | 0.000 | 0.001 | 0.000 | 0.002 | 0.003 | 0.005 | 0.004 | 0.007 | 0.002 | 128 | 2.11 |
| 3.4 | 0.000 | 0.000 | 0.000 | 0.001 | 0.501 | 0.001 | 0.000 | 0.000 | 0.002 | 0.000 | 0.001 | 0.003 | 0.002 | 0.000 | 0.000 | 0.001 | 0.000 | 0.003 | 0.003 | 0.003 | 0.004 | 0.005 | 0.001 | 116 | 2.04 |
| 3.6 | 0.000 | 0.000 | 0.000 | 0.002 | 0.583 | 0.002 | 0.000 | 0.000 | 0.006 | 0.000 | 0.002 | 0.003 | 0.001 | 0.000 | 0.000 | 0.002 | 0.000 | 0.006 | 0.003 | 0.001 | 0.006 | 0.004 | 0.001 | 120 | 2.28 |
| 3.8 | 0.000 | 0.000 | 0.000 | 0.003 | 0.562 | 0.002 | 0.000 | 0.000 | 0.007 | 0.000 | 0.006 | 0.004 | 0.001 | 0.000 | 0.001 | 0.004 | 0.000 | 0.010 | 0.004 | 0.001 | 0.008 | 0.003 | 0.001 | 132 | 2.74 |
| 4.0 | 0.000 | 0.000 | 0.000 | 0.003 | 0.580 | 0.002 | 0.000 | 0.000 | 0.007 | 0.000 | 0.012 | 0.008 | 0.001 | 0.000 | 0.001 | 0.004 | 0.000 | 0.011 | 0.006 | 0.001 | 0.008 | 0.004 | 0.002 | 143 | 3.16 |
| 4.2 | 0.000 | 0.000 | 0.000 | 0.003 | 0.600 | 0.002 | 0.000 | 0.000 | 0.006 | 0.000 | 0.016 | 0.010 | 0.001 | 0.000 | 0.001 | 0.003 | 0.000 | 0.012 | 0.007 | 0.002 | 0.007 | 0.004 | 0.002 | 146 | 3.38 |
| 4.4 | 0.000 | 0.000 | 0.000 | 0.002 | 0.464 | 0.002 | 0.000 | 0.000 | 0.004 | 0.001 | 0.012 | 0.010 | 0.001 | 0.000 | 0.001 | 0.001 | 0.001 | 0.011 | 0.009 | 0.002 | 0.006 | 0.005 | 0.001 | 143 | 3.57 |
| 4.6 | 0.000 | 0.000 | 0.001 | 0.002 | 0.317 | 0.001 | 0.000 | 0.000 | 0.002 | 0.001 | 0.005 | 0.008 | 0.000 | 0.000 | 0.001 | 0.001 | 0.001 | 0.006 | 0.017 | 0.001 | 0.007 | 0.004 | 0.001 | 158 | 4.41 |
| 4.8 | 0.000 | 0.001 | 0.004 | 0.002 | 0.348 | 0.001 | 0.000 | 0.001 | 0.001 | 0.003 | 0.001 | 0.010 | 0.000 | 0.000 | 0.001 | 0.001 | 0.002 | 0.002 | 0.047 | 0.000 | 0.009 | 0.003 | 0.001 | 215 | 6.43 |
| 5.0 | 0.000 | 0.001 | 0.004 | 0.003 | 0.413 | 0.001 | 0.000 | 0.001 | 0.001 | 0.007 | 0.001 | 0.021 | 0.000 | 0.000 | 0.001 | 0.000 | 0.002 | 0.001 | 0.089 | 0.000 | 0.010 | 0.002 | 0.001 | 283 | 8.69 |
| 5.2 | 0.000 | 0.000 | 0.003 | 0.004 | 0.385 | 0.002 | 0.000 | 0.005 | 0.000 | 0.008 | 0.000 | 0.028 | 0.000 | 0.000 | 0.001 | 0.000 | 0.003 | 0.001 | 0.096 | 0.000 | 0.008 | 0.002 | 0.001 | 312 | 9.62 |
| 5.4 | 0.000 | 0.000 | 0.003 | 0.006 | 0.436 | 0.002 | 0.000 | 0.011 | 0.000 | 0.006 | 0.000 | 0.033 | 0.000 | 0.000 | 0.001 | 0.000 | 0.010 | 0.000 | 0.075 | 0.000 | 0.008 | 0.002 | 0.001 | 291 | 8.95 |
| 5.6 | 0.000 | 0.000 | 0.002 | 0.008 | 0.375 | 0.002 | 0.000 | 0.014 | 0.000 | 0.003 | 0.000 | 0.036 | 0.000 | 0.000 | 0.001 | 0.000 | 0.018 | 0.000 | 0.049 | 0.000 | 0.010 | 0.002 | 0.001 | 245 | 7.57 |
| 5.8 | 0.000 | 0.000 | 0.000 | 0.007 | 0.252 | 0.002 | 0.000 | 0.016 | 0.000 | 0.002 | 0.000 | 0.041 | 0.000 | 0.000 | 0.001 | 0.000 | 0.009 | 0.000 | 0.037 | 0.000 | 0.015 | 0.002 | 0.001 | 206 | 6.49 |
| 6.0 | 0.000 | 0.000 | 0.000 | 0.004 | 0.169 | 0.001 | 0.000 | 0.008 | 0.000 | 0.001 | 0.000 | 0.061 | 0.000 | 0.000 | 0.001 | 0.000 | 0.002 | 0.000 | 0.040 | 0.000 | 0.018 | 0.001 | 0.000 | 195 | 6.36 |
| 6.2 | 0.000 | 0.000 | 0.000 | 0.004 | 0.143 | 0.001 | 0.000 | 0.002 | 0.000 | 0.000 | 0.000 | 0.043 | 0.000 | 0.000 | 0.002 | 0.000 | 0.002 | 0.000 | 0.052 | 0.000 | 0.023 | 0.001 | 0.001 | 208 | 7.12 |
| 6.4 | 0.000 | 0.000 | 0.000 | 0.006 | 0.175 | 0.001 | 0.001 | 0.001 | 0.000 | 0.000 | 0.000 | 0.018 | 0.000 | 0.001 | 0.014 | 0.001 | 0.003 | 0.000 | 0.062 | 0.000 | 0.032 | 0.001 | 0.001 | 221 | 7.73 |
| 6.6 | 0.000 | 0.000 | 0.000 | 0.008 | 0.188 | 0.000 | 0.000 | 0.001 | 0.000 | 0.000 | 0.000 | 0.007 | 0.000 | 0.002 | 0.035 | 0.002 | 0.002 | 0.000 | 0.041 | 0.000 | 0.027 | 0.001 | 0.001 | 207 | 7.29 |
| 6.8 | 0.000 | 0.000 | 0.000 | 0.007 | 0.169 | 0.000 | 0.001 | 0.001 | 0.000 | 0.000 | 0.000 | 0.003 | 0.000 | 0.001 | 0.039 | 0.001 | 0.002 | 0.000 | 0.020 | 0.000 | 0.032 | 0.001 | 0.001 | 172 | 6.36 |
| 7.0 | 0.000 | 0.000 | 0.000 | 0.004 | 0.117 | 0.000 | 0.001 | 0.001 | 0.000 | 0.000 | 0.000 | 0.003 | 0.000 | 0.000 | 0.017 | 0.000 | 0.002 | 0.000 | 0.017 | 0.000 | 0.051 | 0.000 | 0.000 | 132 | 5.46 |
| 7.2 | 0.000 | 0.000 | 0.000 | 0.001 | 0.063 | 0.000 | 0.001 | 0.000 | 0.000 | 0.000 | 0.000 | 0.002 | 0.000 | 0.000 | 0.003 | 0.000 | 0.001 | 0.000 | 0.014 | 0.000 | 0.044 | 0.000 | 0.000 | 91.3 | 4.17 |
| 7.4 | 0.000 | 0.000 | 0.000 | 0.000 | 0.028 | 0.000 | 0.000 | 0.000 | 0.000 | 0.000 | 0.000 | 0.001 | 0.000 | 0.000 | 0.001 | 0.000 | 0.000 | 0.000 | 0.007 | 0.000 | 0.021 | 0.000 | 0.000 | 53.1 | 2.51 |
| 7.6 | 0.000 | 0.000 | 0.000 | 0.001 | 0.011 | 0.000 | 0.003 | 0.000 | 0.000 | 0.000 | 0.000 | 0.000 | 0.000 | 0.000 | 0.000 | 0.000 | 0.000 | 0.000 | 0.001 | 0.000 | 0.003 | 0.000 | 0.000 | 30.8 | 1.28 |
| 7.8 | 0.000 | 0.000 | 0.000 | 0.004 | 0.043 | 0.000 | 0.015 | 0.000 | 0.000 | 0.000 | 0.000 | 0.000 | 0.000 | 0.000 | 0.000 | 0.000 | 0.000 | 0.000 | 0.000 | 0.000 | 0.004 | 0.000 | 0.000 | 26.1 | 0.847 |
| 8.0 | 0.000 | 0.000 | 0.000 | 0.004 | 0.042 | 0.000 | 0.015 | 0.000 | 0.000 | 0.000 | 0.000 | 0.000 | 0.000 | 0.000 | 0.000 | 0.000 | 0.000 | 0.000 | 0.000 | 0.000 | 0.004 | 0.000 | 0.000 | 22 | 0.647 |
| 8.2 | 0.000 | 0.000 | 0.000 | 0.001 | 0.007 | 0.000 | 0.002 | 0.000 | 0.000 | 0.000 | 0.000 | 0.000 | 0.000 | 0.000 | 0.000 | 0.000 | 0.000 | 0.000 | 0.000 | 0.000 | 0.001 | 0.000 | 0.000 | 11.5 | 0.332 |
| 8.8 | 0.000 | 0.002 | 0.000 | 0.001 | 0.007 | 0.000 | 0.000 | 0.000 | 0.000 | 0.000 | 0.000 | 0.000 | 0.000 | 0.000 | 0.000 | 0.000 | 0.000 | 0.000 | 0.000 | 0.000 | 0.000 | 0.000 | 0.000 | 9.75 | 0.13 |
| 9.0 | 0.000 | 0.025 | 0.000 | 0.007 | 0.079 | 0.000 | 0.000 | 0.000 | 0.000 | 0.000 | 0.000 | 0.000 | 0.000 | 0.000 | 0.000 | 0.000 | 0.000 | 0.000 | 0.000 | 0.000 | 0.000 | 0.000 | 0.000 | 23.8 | 0.317 |
| 9.2 | 0.000 | 0.057 | 0.000 | 0.016 | 0.177 | 0.000 | 0.000 | 0.000 | 0.000 | 0.000 | 0.000 | 0.000 | 0.000 | 0.000 | 0.000 | 0.000 | 0.000 | 0.000 | 0.000 | 0.000 | 0.000 | 0.000 | 0.000 | 32.1 | 0.427 |
| 9.4 | 0.000 | 0.025 | 0.000 | 0.007 | 0.079 | 0.000 | 0.000 | 0.000 | 0.000 | 0.000 | 0.000 | 0.000 | 0.000 | 0.000 | 0.000 | 0.000 | 0.000 | 0.000 | 0.000 | 0.000 | 0.000 | 0.000 | 0.000 | 23.9 | 0.317 |
| 9.6 | 0.000 | 0.002 | 0.000 | 0.001 | 0.007 | 0.000 | 0.000 | 0.000 | 0.000 | 0.000 | 0.000 | 0.000 | 0.000 | 0.000 | 0.000 | 0.000 | 0.000 | 0.000 | 0.000 | 0.000 | 0.000 | 0.000 | 0.000 | 9.78 | 0.13 |
| 11.4 | 0.001 | 0.000 | 0.000 | 0.001 | 0.001 | 0.000 | 0.000 | 0.000 | 0.000 | 0.000 | 0.000 | 0.000 | 0.000 | 0.000 | 0.000 | 0.000 | 0.000 | 0.000 | 0.000 | 0.000 | 0.000 | 0.000 | 0.000 | 8.27 | 0.146 |
| 11.6 | 0.010 | 0.000 | 0.000 | 0.008 | 0.021 | 0.000 | 0.000 | 0.000 | 0.000 | 0.000 | 0.000 | 0.000 | 0.000 | 0.000 | 0.000 | 0.000 | 0.000 | 0.000 | 0.000 | 0.000 | 0.000 | 0.000 | 0.000 | 20.7 | 0.366 |
| 11.8 | 0.023 | 0.000 | 0.000 | 0.018 | 0.049 | 0.000 | 0.000 | 0.000 | 0.000 | 0.000 | 0.000 | 0.000 | 0.000 | 0.000 | 0.000 | 0.000 | 0.000 | 0.000 | 0.000 | 0.000 | 0.000 | 0.000 | 0.000 | 28 | 0.496 |
| 12.0 | 0.009 | 0.000 | 0.000 | 0.007 | 0.020 | 0.000 | 0.000 | 0.000 | 0.000 | 0.000 | 0.000 | 0.000 | 0.000 | 0.000 | 0.000 | 0.000 | 0.000 | 0.000 | 0.000 | 0.000 | 0.000 | 0.000 | 0.000 | 20.7 | 0.371 |
| 12.2 | 0.001 | 0.000 | 0.000 | 0.001 | 0.001 | 0.000 | 0.000 | 0.000 | 0.000 | 0.000 | 0.000 | 0.000 | 0.000 | 0.000 | 0.000 | 0.000 | 0.000 | 0.000 | 0.000 | 0.000 | 0.000 | 0.000 | 0.000 | 10.1 | 0.243 |
| 12.4 | 0.000 | 0.000 | 0.000 | 0.000 | 0.000 | 0.000 | 0.000 | 0.000 | 0.000 | 0.000 | 0.000 | 0.000 | 0.000 | 0.001 | 0.000 | 0.000 | 0.000 | 0.000 | 0.000 | 0.000 | 0.000 | 0.000 | 0.000 | 13.2 | 0.592 |
| 12.6 | 0.000 | 0.000 | 0.000 | 0.003 | 0.004 | 0.000 | 0.000 | 0.000 | 0.000 | 0.000 | 0.000 | 0.000 | 0.000 | 0.012 | 0.000 | 0.000 | 0.000 | 0.000 | 0.000 | 0.000 | 0.000 | 0.000 | 0.000 | 34.9 | 1.7 |
| 12.8 | 0.000 | 0.000 | 0.000 | 0.013 | 0.017 | 0.000 | 0.000 | 0.000 | 0.000 | 0.000 | 0.000 | 0.000 | 0.000 | 0.050 | 0.000 | 0.000 | 0.000 | 0.000 | 0.000 | 0.000 | 0.000 | 0.000 | 0.000 | 56.7 | 2.77 |
| 13.0 | 0.000 | 0.000 | 0.000 | 0.009 | 0.012 | 0.000 | 0.000 | 0.000 | 0.000 | 0.000 | 0.000 | 0.000 | 0.000 | 0.035 | 0.000 | 0.000 | 0.000 | 0.000 | 0.000 | 0.000 | 0.000 | 0.000 | 0.000 | 49.9 | 2.44 |
| 13.2 | 0.000 | 0.000 | 0.000 | 0.001 | 0.001 | 0.000 | 0.000 | 0.000 | 0.000 | 0.000 | 0.000 | 0.000 | 0.000 | 0.004 | 0.000 | 0.000 | 0.000 | 0.000 | 0.000 | 0.000 | 0.000 | 0.000 | 0.000 | 23.8 | 1.16 |
| 14.4 | 0.000 | 0.000 | 0.000 | 0.000 | 0.000 | 0.000 | 0.000 | 0.000 | 0.000 | 0.000 | 0.000 | 0.000 | 0.000 | 0.000 | 0.000 | 0.000 | 0.000 | 0.000 | 0.000 | 0.000 | 0.000 | 0.000 | 0.017 | 385 | 15.3 |
| 14.6 | 0.000 | 0.000 | 0.000 | 0.001 | 0.000 | 0.000 | 0.000 | 0.000 | 0.000 | 0.000 | 0.000 | 0.000 | 0.000 | 0.000 | 0.000 | 0.000 | 0.000 | 0.000 | 0.000 | 0.000 | 0.000 | 0.000 | 0.184 | 1230 | 48.9 |
| 14.8 | 0.000 | 0.000 | 0.000 | 0.002 | 0.002 | 0.000 | 0.000 | 0.000 | 0.000 | 0.000 | 0.000 | 0.000 | 0.000 | 0.000 | 0.000 | 0.000 | 0.000 | 0.000 | 0.000 | 0.000 | 0.000 | 0.000 | 0.716 | 2520 | 100 |
| 15.0 | 0.000 | 0.000 | 0.000 | 0.003 | 0.003 | 0.000 | 0.000 | 0.000 | 0.000 | 0.000 | 0.000 | 0.000 | 0.000 | 0.000 | 0.000 | 0.000 | 0.000 | 0.000 | 0.000 | 0.000 | 0.000 | 0.000 | 1.069 | 3510 | 140 |
| 15.2 | 0.000 | 0.000 | 0.000 | 0.003 | 0.002 | 0.000 | 0.000 | 0.000 | 0.000 | 0.000 | 0.000 | 0.000 | 0.000 | 0.000 | 0.000 | 0.000 | 0.000 | 0.000 | 0.000 | 0.000 | 0.000 | 0.000 | 1.116 | 3480 | 138 |
| 15.4 | 0.000 | 0.000 | 0.000 | 0.001 | 0.001 | 0.000 | 0.000 | 0.000 | 0.000 | 0.000 | 0.000 | 0.000 | 0.000 | 0.000 | 0.000 | 0.000 | 0.000 | 0.000 | 0.000 | 0.000 | 0.000 | 0.000 | 0.660 | 2380 | 94.8 |
| 15.6 | 0.000 | 0.000 | 0.000 | 0.000 | 0.000 | 0.000 | 0.000 | 0.000 | 0.000 | 0.000 | 0.000 | 0.000 | 0.000 | 0.000 | 0.000 | 0.000 | 0.000 | 0.000 | 0.000 | 0.000 | 0.000 | 0.000 | 0.096 | 1040 | 41.4 |
| 15.8 | 0.000 | 0.000 | 0.000 | 0.000 | 0.000 | 0.000 | 0.000 | 0.000 | 0.000 | 0.000 | 0.000 | 0.000 | 0.000 | 0.000 | 0.000 | 0.000 | 0.000 | 0.000 | 0.000 | 0.000 | 0.000 | 0.000 | 0.003 | 269 | 10.7 |
| 20.4 | 0.000 | 0.000 | 0.000 | 0.000 | 0.000 | 0.012 | 0.000 | 0.000 | 0.000 | 0.000 | 0.000 | 0.000 | 0.000 | 0.000 | 0.000 | 0.000 | 0.000 | 0.000 | 0.000 | 0.000 | 0.000 | 0.000 | 0.000 | 45.4 | 0.366 |
| 20.6 | 0.000 | 0.000 | 0.000 | 0.006 | 0.000 | 0.190 | 0.000 | 0.000 | 0.000 | 0.000 | 0.000 | 0.000 | 0.000 | 0.000 | 0.000 | 0.000 | 0.000 | 0.000 | 0.000 | 0.000 | 0.000 | 0.000 | 0.000 | 135 | 1.08 |
| 20.8 | 0.000 | 0.000 | 0.000 | 0.020 | 0.001 | 0.702 | 0.000 | 0.000 | 0.000 | 0.000 | 0.000 | 0.000 | 0.000 | 0.000 | 0.000 | 0.000 | 0.000 | 0.000 | 0.000 | 0.000 | 0.000 | 0.000 | 0.000 | 232 | 1.83 |
| 21.0 | 0.000 | 0.000 | 0.000 | 0.015 | 0.001 | 0.676 | 0.000 | 0.000 | 0.000 | 0.000 | 0.000 | 0.000 | 0.000 | 0.000 | 0.000 | 0.000 | 0.000 | 0.000 | 0.000 | 0.000 | 0.000 | 0.000 | 0.000 | 242 | 1.88 |
| 21.2 | 0.000 | 0.000 | 0.000 | 0.005 | 0.000 | 0.249 | 0.000 | 0.000 | 0.000 | 0.000 | 0.000 | 0.000 | 0.000 | 0.000 | 0.000 | 0.000 | 0.000 | 0.000 | 0.000 | 0.000 | 0.000 | 0.000 | 0.000 | 182 | 1.46 |
| 21.4 | 0.000 | 0.000 | 0.000 | 0.006 | 0.000 | 0.310 | 0.000 | 0.000 | 0.000 | 0.000 | 0.000 | 0.000 | 0.000 | 0.000 | 0.000 | 0.000 | 0.000 | 0.000 | 0.000 | 0.000 | 0.000 | 0.000 | 0.000 | 152 | 1.63 |
| 21.6 | 0.000 | 0.000 | 0.000 | 0.034 | 0.000 | 0.155 | 0.000 | 0.000 | 0.000 | 0.000 | 0.000 | 0.000 | 0.000 | 0.000 | 0.000 | 0.000 | 0.000 | 0.000 | 0.000 | 0.000 | 0.000 | 0.000 | 0.000 | 189 | 3.12 |
| 21.8 | 0.000 | 0.000 | 0.000 | 0.196 | 0.000 | 0.018 | 0.000 | 0.000 | 0.000 | 0.000 | 0.000 | 0.000 | 0.000 | 0.000 | 0.000 | 0.000 | 0.000 | 0.000 | 0.000 | 0.000 | 0.001 | 0.001 | 0.003 | 255 | 5.22 |
| 22.0 | 0.000 | 0.000 | 0.000 | 0.212 | 0.000 | 0.004 | 0.000 | 0.000 | 0.000 | 0.000 | 0.000 | 0.000 | 0.000 | 0.000 | 0.000 | 0.000 | 0.000 | 0.000 | 0.000 | 0.000 | 0.001 | 0.001 | 0.003 | 264 | 5.74 |
| 22.2 | 0.000 | 0.000 | 0.000 | 0.078 | 0.000 | 0.002 | 0.000 | 0.000 | 0.000 | 0.000 | 0.000 | 0.000 | 0.000 | 0.000 | 0.000 | 0.000 | 0.000 | 0.001 | 0.000 | 0.000 | 0.000 | 0.000 | 0.001 | 232 | 5.09 |
| 22.4 | 0.000 | 0.000 | 0.000 | 0.130 | 0.000 | 0.003 | 0.000 | 0.000 | 0.000 | 0.000 | 0.000 | 0.000 | 0.000 | 0.000 | 0.000 | 0.000 | 0.000 | 0.002 | 0.001 | 0.001 | 0.000 | 0.000 | 0.000 | 294 | 6.43 |
| 22.6 | 0.000 | 0.000 | 0.000 | 0.273 | 0.001 | 0.005 | 0.000 | 0.000 | 0.001 | 0.000 | 0.002 | 0.001 | 0.001 | 0.000 | 0.000 | 0.000 | 0.001 | 0.002 | 0.003 | 0.001 | 0.000 | 0.000 | 0.000 | 512 | 11.1 |
| 22.8 | 0.000 | 0.000 | 0.000 | 0.531 | 0.002 | 0.009 | 0.000 | 0.000 | 0.003 | 0.000 | 0.007 | 0.006 | 0.003 | 0.000 | 0.000 | 0.000 | 0.001 | 0.002 | 0.005 | 0.001 | 0.000 | 0.000 | 0.000 | 822 | 17.7 |
| 23.0 | 0.000 | 0.000 | 0.000 | 0.775 | 0.002 | 0.011 | 0.000 | 0.001 | 0.003 | 0.000 | 0.009 | 0.011 | 0.004 | 0.000 | 0.000 | 0.001 | 0.001 | 0.003 | 0.004 | 0.001 | 0.000 | 0.000 | 0.001 | 1070 | 23.1 |
| 23.2 | 0.000 | 0.000 | 0.000 | 0.774 | 0.003 | 0.010 | 0.000 | 0.003 | 0.002 | 0.000 | 0.004 | 0.006 | 0.002 | 0.000 | 0.001 | 0.001 | 0.000 | 0.005 | 0.004 | 0.002 | 0.000 | 0.000 | 0.001 | 1150 | 24.9 |
| 23.4 | 0.000 | 0.000 | 0.000 | 0.685 | 0.003 | 0.007 | 0.000 | 0.003 | 0.001 | 0.002 | 0.001 | 0.001 | 0.000 | 0.001 | 0.003 | 0.001 | 0.001 | 0.004 | 0.006 | 0.002 | 0.000 | 0.000 | 0.001 | 1090 | 23.6 |
| 23.6 | 0.000 | 0.000 | 0.000 | 0.645 | 0.003 | 0.006 | 0.000 | 0.005 | 0.000 | 0.005 | 0.000 | 0.000 | 0.000 | 0.001 | 0.004 | 0.001 | 0.003 | 0.001 | 0.005 | 0.000 | 0.000 | 0.000 | 0.001 | 910 | 19.9 |
| 23.8 | 0.000 | 0.000 | 0.000 | 0.410 | 0.002 | 0.003 | 0.000 | 0.004 | 0.000 | 0.003 | 0.000 | 0.000 | 0.000 | 0.001 | 0.002 | 0.001 | 0.004 | 0.000 | 0.002 | 0.000 | 0.000 | 0.000 | 0.000 | 613 | 13.4 |
| 24.0 | 0.000 | 0.000 | 0.000 | 0.101 | 0.001 | 0.001 | 0.000 | 0.001 | 0.000 | 0.000 | 0.000 | 0.000 | 0.000 | 0.000 | 0.001 | 0.000 | 0.001 | 0.000 | 0.000 | 0.000 | 0.000 | 0.000 | 0.000 | 291 | 6.36 |
| 24.2 | 0.000 | 0.000 | 0.000 | 0.006 | 0.000 | 0.000 | 0.000 | 0.000 | 0.000 | 0.000 | 0.000 | 0.000 | 0.000 | 0.000 | 0.000 | 0.000 | 0.000 | 0.000 | 0.000 | 0.000 | 0.000 | 0.000 | 0.000 | 97.3 | 2.13 |
| 24.4 | 0.000 | 0.000 | 0.000 | 0.010 | 0.000 | 0.000 | 0.001 | 0.000 | 0.000 | 0.000 | 0.000 | 0.000 | 0.000 | 0.000 | 0.000 | 0.000 | 0.000 | 0.000 | 0.000 | 0.000 | 0.000 | 0.000 | 0.000 | 52.4 | 1.14 |
| 24.6 | 0.000 | 0.000 | 0.000 | 0.061 | 0.001 | 0.000 | 0.005 | 0.000 | 0.000 | 0.000 | 0.000 | 0.000 | 0.000 | 0.000 | 0.000 | 0.000 | 0.000 | 0.000 | 0.000 | 0.000 | 0.000 | 0.000 | 0.000 | 71.2 | 1.54 |
| 24.8 | 0.000 | 0.000 | 0.000 | 0.065 | 0.001 | 0.000 | 0.005 | 0.000 | 0.000 | 0.000 | 0.000 | 0.000 | 0.000 | 0.000 | 0.000 | 0.000 | 0.000 | 0.000 | 0.000 | 0.000 | 0.000 | 0.000 | 0.000 | 71.4 | 1.55 |
| 25.0 | 0.000 | 0.000 | 0.000 | 0.012 | 0.000 | 0.000 | 0.001 | 0.000 | 0.000 | 0.000 | 0.000 | 0.000 | 0.000 | 0.000 | 0.000 | 0.000 | 0.000 | 0.000 | 0.000 | 0.000 | 0.000 | 0.000 | 0.000 | 42.4 | 0.929 |
| 25.2 | 0.000 | 0.000 | 0.000 | 0.001 | 0.000 | 0.000 | 0.000 | 0.000 | 0.000 | 0.000 | 0.000 | 0.000 | 0.000 | 0.000 | 0.000 | 0.000 | 0.000 | 0.000 | 0.000 | 0.000 | 0.000 | 0.000 | 0.000 | 29.1 | 0.683 |
| 25.4 | 0.000 | 0.000 | 0.000 | 0.020 | 0.001 | 0.000 | 0.000 | 0.000 | 0.000 | 0.000 | 0.000 | 0.000 | 0.000 | 0.002 | 0.001 | 0.000 | 0.000 | 0.000 | 0.000 | 0.000 | 0.000 | 0.000 | 0.000 | 55.9 | 1.36 |
| 25.6 | 0.000 | 0.000 | 0.000 | 0.073 | 0.002 | 0.000 | 0.000 | 0.000 | 0.000 | 0.000 | 0.000 | 0.000 | 0.000 | 0.009 | 0.002 | 0.000 | 0.000 | 0.000 | 0.000 | 0.000 | 0.000 | 0.000 | 0.000 | 108 | 2.57 |
| 25.8 | 0.000 | 0.003 | 0.001 | 0.076 | 0.002 | 0.000 | 0.000 | 0.000 | 0.000 | 0.000 | 0.000 | 0.000 | 0.000 | 0.005 | 0.001 | 0.000 | 0.000 | 0.000 | 0.000 | 0.000 | 0.000 | 0.000 | 0.000 | 174 | 3.91 |
| 26.0 | 0.000 | 0.017 | 0.003 | 0.192 | 0.006 | 0.000 | 0.000 | 0.000 | 0.000 | 0.000 | 0.000 | 0.000 | 0.000 | 0.001 | 0.000 | 0.000 | 0.000 | 0.000 | 0.000 | 0.000 | 0.000 | 0.000 | 0.000 | 236 | 5.1 |
| 26.2 | 0.000 | 0.019 | 0.003 | 0.208 | 0.007 | 0.000 | 0.000 | 0.000 | 0.000 | 0.000 | 0.000 | 0.000 | 0.000 | 0.000 | 0.000 | 0.000 | 0.000 | 0.000 | 0.000 | 0.000 | 0.000 | 0.000 | 0.000 | 222 | 4.72 |
| 26.4 | 0.000 | 0.004 | 0.001 | 0.043 | 0.001 | 0.000 | 0.000 | 0.000 | 0.000 | 0.000 | 0.000 | 0.000 | 0.000 | 0.000 | 0.000 | 0.000 | 0.000 | 0.000 | 0.000 | 0.000 | 0.000 | 0.000 | 0.000 | 123 | 2.6 |
| 26.6 | 0.000 | 0.000 | 0.000 | 0.002 | 0.000 | 0.000 | 0.000 | 0.000 | 0.000 | 0.000 | 0.000 | 0.000 | 0.000 | 0.000 | 0.000 | 0.000 | 0.000 | 0.000 | 0.000 | 0.000 | 0.000 | 0.000 | 0.000 | 37.9 | 0.803 |
| 28.8 | 0.002 | 0.000 | 0.000 | 0.006 | 0.001 | 0.000 | 0.000 | 0.000 | 0.000 | 0.000 | 0.000 | 0.000 | 0.000 | 0.000 | 0.000 | 0.000 | 0.000 | 0.000 | 0.000 | 0.000 | 0.000 | 0.000 | 0.000 | 29.5 | 0.611 |
| 29.0 | 0.013 | 0.000 | 0.000 | 0.047 | 0.004 | 0.000 | 0.000 | 0.000 | 0.000 | 0.000 | 0.000 | 0.000 | 0.000 | 0.000 | 0.000 | 0.000 | 0.000 | 0.000 | 0.000 | 0.000 | 0.000 | 0.000 | 0.000 | 60.2 | 1.25 |
| 29.2 | 0.016 | 0.000 | 0.000 | 0.062 | 0.005 | 0.000 | 0.000 | 0.000 | 0.000 | 0.000 | 0.000 | 0.000 | 0.000 | 0.000 | 0.000 | 0.000 | 0.000 | 0.000 | 0.000 | 0.000 | 0.000 | 0.000 | 0.000 | 66.2 | 1.37 |
| 29.4 | 0.004 | 0.000 | 0.000 | 0.014 | 0.001 | 0.000 | 0.000 | 0.000 | 0.000 | 0.000 | 0.000 | 0.000 | 0.000 | 0.000 | 0.000 | 0.000 | 0.000 | 0.000 | 0.000 | 0.000 | 0.000 | 0.000 | 0.000 | 39.3 | 0.814 |
| 29.6 | 0.000 | 0.000 | 0.000 | 0.001 | 0.000 | 0.000 | 0.000 | 0.000 | 0.000 | 0.000 | 0.000 | 0.000 | 0.000 | 0.000 | 0.000 | 0.000 | 0.000 | 0.000 | 0.000 | 0.000 | 0.000 | 0.000 | 0.000 | 12.6 | 0.261 |

The peaks at 1.5 keV are below. A peak's place in LAK is the energy that has the same share of the electrons above it.

| Phase | Binding energy (eV) | In LAK (eV) | Height (b/eV per atom) | Made of |
| --- | --- | --- | --- | --- |
| F3-1 | 0.1 ± <0.1 | 0.1 | 454 | Pt d 93% |
| F3-1 | 2.5 ± <0.1 | 2.5 | 182 | F p 79% |
| F3-1 | 5.2 ± <0.1 | 5.2 | 312 | Pt d 68%, F p 19% |
| F3-1 | 9.2 ± <0.1 | 9.2 | 32.1 | F p 50%, F s 47% |
| F3-1 | 12.9 ± <0.1 | 12.9 | 57.4 | Se s 73%, F s 23% |
| F3-1 | 15.1 ± <0.1 | 15.1 | 3650 | Pb d 100% |
| F3-1 | 20.9 ± 0.1 | 21.0 | 251 | Na p 91% |
| F3-1 | 21.9 ± 0.5 | 22.4 | 271 | F s 91% |
| F3-1 | 23.2 ± 0.6 | 23.8 | 1150 | F s 97% |
| F3-1 | 26.1 ± 0.6 | 26.7 | 243 | F s 99% |
| F3-1 | 29.1 ± 0.5 | 29.6 | 68.1 | F s 91% |

### PtPbF6, a competing phase

In r²SCAN, on a 6×6×6 mesh, the highest filled level is at 1.4740 eV. The settings and the last cycles are below, and then, as a sample of VASP's projections, those of the highest filled band at the first k-point. The atoms are 6 F, 1 Pt, 1 Pb, in that order.

```
ENCUT = 500
ISMEAR = 0
SIGMA = 0.03
METAGGA = R2SCAN
LORBIT = 1
RWIGS = 0.85 1.36 1.45

       N       E                     dE             d eps       ncg     rms          rms(c)
DAV:   5    -0.142058068047E+03   -0.64850E-04   -0.20764E-04  5692   0.121E-01    0.121E-01
DAV:   6    -0.142058069745E+03   -0.16978E-05   -0.99638E-06  2714   0.440E-02
   1 F= -.14205807E+03 E0= -.14205807E+03  d E =-.110921E-13

band    38 # energy    1.13810551 # occ.  2.00000000
ion      s     py     pz     px    dxy    dyz    dz2    dxz  x2-y2  fy3x2   fxyz   fyz2    fz3   fxz2   fzx2    fx3    tot
    1  0.000  0.000  0.034  0.028  0.000  0.000  0.000  0.000  0.000  0.000  0.000  0.000  0.000  0.000  0.000  0.000  0.062
    2  0.000  0.000  0.034  0.028  0.000  0.000  0.000  0.000  0.000  0.000  0.000  0.000  0.000  0.000  0.000  0.000  0.062
    3  0.000  0.021  0.034  0.006  0.000  0.000  0.000  0.000  0.000  0.000  0.000  0.000  0.000  0.000  0.000  0.000  0.062
    4  0.000  0.021  0.034  0.006  0.000  0.000  0.000  0.000  0.000  0.000  0.000  0.000  0.000  0.000  0.000  0.000  0.062
    5  0.000  0.020  0.034  0.008  0.000  0.000  0.000  0.000  0.000  0.000  0.000  0.000  0.000  0.000  0.000  0.000  0.062
    6  0.000  0.020  0.034  0.008  0.000  0.000  0.000  0.000  0.000  0.000  0.000  0.000  0.000  0.000  0.000  0.000  0.062
    7  0.002  0.000  0.000  0.000  0.000  0.000  0.525  0.000  0.000  0.000  0.000  0.000  0.000  0.000  0.000  0.000  0.526
    8  0.002  0.000  0.000  0.000  0.000  0.000  0.003  0.000  0.000  0.000  0.000  0.000  0.000  0.000  0.000  0.000  0.005
tot    0.004  0.083  0.201  0.083  0.000  0.000  0.529  0.000  0.000  0.000  0.000  0.000  0.000  0.000  0.000  0.000  0.902
```

In LAK, on a 6×6×6 mesh, the highest filled level is at 1.4945 eV. The settings and the last cycles are below, and then, as a sample of VASP's projections, those of the highest filled band at the first k-point. The atoms are 6 F, 1 Pt, 1 Pb, in that order.

```
ENCUT = 500
ISMEAR = 0
SIGMA = 0.03
METAGGA = LAK
LORBIT = 1
RWIGS = 0.85 1.36 1.45

       N       E                     dE             d eps       ncg     rms          rms(c)
DAV:   6     0.824430064303E+02   -0.80743E-04   -0.21775E-04  5496   0.163E-01    0.729E-02
DAV:   7     0.824430033711E+02   -0.30592E-05   -0.21466E-05  2888   0.789E-02
   1 F= 0.82443003E+02 E0= 0.82443003E+02  d E =-.203460E-30

band    38 # energy    1.13830154 # occ.  2.00000000
ion      s     py     pz     px    dxy    dyz    dz2    dxz  x2-y2  fy3x2   fxyz   fyz2    fz3   fxz2   fzx2    fx3    tot
    1  0.000  0.000  0.034  0.028  0.000  0.000  0.000  0.000  0.000  0.000  0.000  0.000  0.000  0.000  0.000  0.000  0.062
    2  0.000  0.000  0.034  0.028  0.000  0.000  0.000  0.000  0.000  0.000  0.000  0.000  0.000  0.000  0.000  0.000  0.062
    3  0.000  0.022  0.034  0.006  0.000  0.000  0.000  0.000  0.000  0.000  0.000  0.000  0.000  0.000  0.000  0.000  0.062
    4  0.000  0.022  0.034  0.006  0.000  0.000  0.000  0.000  0.000  0.000  0.000  0.000  0.000  0.000  0.000  0.000  0.062
    5  0.000  0.020  0.034  0.008  0.000  0.000  0.000  0.000  0.000  0.000  0.000  0.000  0.000  0.000  0.000  0.000  0.062
    6  0.000  0.020  0.034  0.008  0.000  0.000  0.000  0.000  0.000  0.000  0.000  0.000  0.000  0.000  0.000  0.000  0.062
    7  0.001  0.000  0.000  0.000  0.000  0.000  0.522  0.000  0.000  0.000  0.000  0.000  0.000  0.000  0.000  0.000  0.523
    8  0.002  0.000  0.000  0.000  0.000  0.000  0.003  0.000  0.000  0.000  0.000  0.000  0.000  0.000  0.000  0.000  0.005
tot    0.004  0.084  0.202  0.084  0.000  0.000  0.526  0.000  0.000  0.000  0.000  0.000  0.000  0.000  0.000  0.000  0.901
```

The filled states of r²SCAN, per eV and atom, summed from VASP's projections with a Gaussian of standard deviation 0.15 eV, and the two spectra in barns per eV and atom, are below. Rows with next to no filled states are left out.

| Binding energy (eV) | F s | F p | Pt s | Pt p | Pt d | Pt f | Pb s | Pb p | Pb d | At 1.5 keV | At 6 keV |
| --- | --- | --- | --- | --- | --- | --- | --- | --- | --- | --- | --- |
| -0.4 | 0.000 | 0.001 | 0.000 | 0.000 | 0.001 | 0.000 | 0.000 | 0.000 | 0.000 | 35.7 | 1.28 |
| -0.2 | 0.000 | 0.014 | 0.000 | 0.000 | 0.014 | 0.000 | 0.002 | 0.000 | 0.000 | 171 | 6.06 |
| 0.0 | 0.000 | 0.097 | 0.000 | 0.000 | 0.111 | 0.000 | 0.012 | 0.001 | 0.000 | 537 | 18.9 |
| 0.2 | 0.000 | 0.322 | 0.001 | 0.000 | 0.426 | 0.000 | 0.019 | 0.002 | 0.001 | 1100 | 38.4 |
| 0.4 | 0.001 | 0.488 | 0.001 | 0.000 | 0.750 | 0.000 | 0.014 | 0.006 | 0.001 | 1430 | 50.1 |
| 0.6 | 0.001 | 0.294 | 0.001 | 0.000 | 0.519 | 0.000 | 0.006 | 0.005 | 0.001 | 1180 | 41.2 |
| 0.8 | 0.000 | 0.066 | 0.000 | 0.000 | 0.130 | 0.000 | 0.001 | 0.002 | 0.000 | 602 | 21 |
| 1.0 | 0.000 | 0.005 | 0.000 | 0.000 | 0.011 | 0.000 | 0.000 | 0.000 | 0.000 | 190 | 6.67 |
| 1.2 | 0.000 | 0.002 | 0.000 | 0.000 | 0.000 | 0.000 | 0.001 | 0.000 | 0.000 | 42.9 | 1.62 |
| 1.4 | 0.000 | 0.015 | 0.000 | 0.000 | 0.001 | 0.000 | 0.007 | 0.000 | 0.000 | 30 | 1.42 |
| 1.6 | 0.000 | 0.076 | 0.000 | 0.000 | 0.006 | 0.001 | 0.030 | 0.000 | 0.000 | 66.5 | 3.07 |
| 1.8 | 0.001 | 0.200 | 0.000 | 0.000 | 0.017 | 0.002 | 0.061 | 0.001 | 0.000 | 122 | 5.1 |
| 2.0 | 0.001 | 0.342 | 0.000 | 0.000 | 0.027 | 0.003 | 0.062 | 0.001 | 0.000 | 178 | 6.23 |
| 2.2 | 0.001 | 0.765 | 0.000 | 0.001 | 0.028 | 0.005 | 0.040 | 0.002 | 0.001 | 231 | 6.26 |
| 2.4 | 0.001 | 1.335 | 0.000 | 0.002 | 0.029 | 0.008 | 0.022 | 0.003 | 0.002 | 267 | 5.82 |
| 2.6 | 0.001 | 1.219 | 0.001 | 0.003 | 0.025 | 0.010 | 0.017 | 0.002 | 0.002 | 270 | 5.35 |
| 2.8 | 0.002 | 1.039 | 0.001 | 0.004 | 0.020 | 0.011 | 0.014 | 0.003 | 0.003 | 255 | 5.14 |
| 3.0 | 0.002 | 0.993 | 0.001 | 0.006 | 0.023 | 0.013 | 0.014 | 0.005 | 0.004 | 247 | 5.36 |
| 3.2 | 0.002 | 0.879 | 0.001 | 0.009 | 0.028 | 0.014 | 0.013 | 0.007 | 0.003 | 241 | 5.71 |
| 3.4 | 0.003 | 0.817 | 0.001 | 0.011 | 0.029 | 0.013 | 0.013 | 0.007 | 0.003 | 224 | 5.76 |
| 3.6 | 0.003 | 0.546 | 0.001 | 0.011 | 0.022 | 0.009 | 0.012 | 0.005 | 0.002 | 199 | 5.68 |
| 3.8 | 0.004 | 0.404 | 0.001 | 0.018 | 0.023 | 0.006 | 0.015 | 0.003 | 0.001 | 194 | 6.17 |
| 4.0 | 0.005 | 0.537 | 0.002 | 0.030 | 0.030 | 0.006 | 0.019 | 0.004 | 0.001 | 210 | 7.1 |
| 4.2 | 0.005 | 0.534 | 0.002 | 0.032 | 0.027 | 0.006 | 0.016 | 0.005 | 0.002 | 225 | 7.78 |
| 4.4 | 0.004 | 0.469 | 0.003 | 0.030 | 0.032 | 0.005 | 0.014 | 0.005 | 0.002 | 248 | 8.69 |
| 4.6 | 0.004 | 0.461 | 0.004 | 0.030 | 0.055 | 0.004 | 0.015 | 0.006 | 0.002 | 301 | 10.7 |
| 4.8 | 0.004 | 0.377 | 0.005 | 0.018 | 0.102 | 0.002 | 0.016 | 0.006 | 0.002 | 388 | 13.7 |
| 5.0 | 0.004 | 0.345 | 0.007 | 0.009 | 0.163 | 0.001 | 0.016 | 0.004 | 0.001 | 476 | 16.7 |
| 5.2 | 0.003 | 0.337 | 0.010 | 0.004 | 0.180 | 0.001 | 0.011 | 0.003 | 0.001 | 530 | 18.5 |
| 5.4 | 0.004 | 0.349 | 0.014 | 0.003 | 0.187 | 0.001 | 0.011 | 0.003 | 0.001 | 535 | 18.7 |
| 5.6 | 0.004 | 0.336 | 0.017 | 0.002 | 0.170 | 0.001 | 0.015 | 0.003 | 0.001 | 485 | 17.2 |
| 5.8 | 0.006 | 0.257 | 0.021 | 0.002 | 0.103 | 0.001 | 0.022 | 0.003 | 0.001 | 411 | 15 |
| 6.0 | 0.008 | 0.239 | 0.025 | 0.001 | 0.084 | 0.001 | 0.030 | 0.003 | 0.001 | 409 | 15.1 |
| 6.2 | 0.011 | 0.298 | 0.025 | 0.001 | 0.138 | 0.000 | 0.022 | 0.003 | 0.002 | 527 | 18.9 |
| 6.4 | 0.017 | 0.459 | 0.024 | 0.001 | 0.264 | 0.000 | 0.017 | 0.004 | 0.002 | 662 | 23.2 |
| 6.6 | 0.013 | 0.404 | 0.011 | 0.001 | 0.256 | 0.000 | 0.014 | 0.004 | 0.002 | 636 | 22.2 |
| 6.8 | 0.006 | 0.216 | 0.006 | 0.000 | 0.133 | 0.000 | 0.019 | 0.002 | 0.001 | 452 | 16.3 |
| 7.0 | 0.002 | 0.111 | 0.006 | 0.000 | 0.048 | 0.000 | 0.048 | 0.001 | 0.000 | 278 | 11.2 |
| 7.2 | 0.002 | 0.099 | 0.004 | 0.000 | 0.037 | 0.000 | 0.072 | 0.000 | 0.000 | 203 | 9.27 |
| 7.4 | 0.002 | 0.104 | 0.002 | 0.001 | 0.041 | 0.000 | 0.087 | 0.000 | 0.000 | 177 | 8.59 |
| 7.6 | 0.001 | 0.081 | 0.000 | 0.001 | 0.033 | 0.000 | 0.070 | 0.000 | 0.000 | 133 | 6.56 |
| 7.8 | 0.000 | 0.021 | 0.000 | 0.000 | 0.009 | 0.000 | 0.018 | 0.000 | 0.000 | 68.7 | 3.39 |
| 8.0 | 0.000 | 0.002 | 0.000 | 0.000 | 0.001 | 0.000 | 0.001 | 0.000 | 0.000 | 21.9 | 1.08 |
| 15.0 | 0.000 | 0.000 | 0.000 | 0.000 | 0.000 | 0.000 | 0.000 | 0.000 | 0.015 | 1110 | 44.2 |
| 15.2 | 0.001 | 0.001 | 0.000 | 0.000 | 0.000 | 0.000 | 0.000 | 0.000 | 0.472 | 3730 | 148 |
| 15.4 | 0.004 | 0.003 | 0.000 | 0.000 | 0.000 | 0.000 | 0.000 | 0.000 | 2.603 | 6800 | 271 |
| 15.6 | 0.003 | 0.003 | 0.000 | 0.000 | 0.000 | 0.000 | 0.000 | 0.000 | 2.520 | 6730 | 267 |
| 15.8 | 0.001 | 0.001 | 0.000 | 0.000 | 0.000 | 0.000 | 0.000 | 0.000 | 0.429 | 3610 | 144 |
| 16.0 | 0.000 | 0.000 | 0.000 | 0.000 | 0.000 | 0.000 | 0.000 | 0.000 | 0.013 | 1050 | 41.8 |
| 22.6 | 0.009 | 0.000 | 0.000 | 0.000 | 0.000 | 0.000 | 0.000 | 0.000 | 0.000 | 190 | 4.2 |
| 22.8 | 0.200 | 0.001 | 0.000 | 0.003 | 0.001 | 0.002 | 0.000 | 0.000 | 0.000 | 682 | 15.1 |
| 23.0 | 0.997 | 0.003 | 0.000 | 0.016 | 0.005 | 0.009 | 0.000 | 0.000 | 0.001 | 1510 | 33.4 |
| 23.2 | 1.689 | 0.006 | 0.001 | 0.022 | 0.026 | 0.010 | 0.000 | 0.001 | 0.002 | 2190 | 48.5 |
| 23.4 | 1.647 | 0.007 | 0.003 | 0.015 | 0.044 | 0.005 | 0.001 | 0.001 | 0.002 | 2160 | 48.2 |
| 23.6 | 0.831 | 0.004 | 0.010 | 0.004 | 0.020 | 0.001 | 0.000 | 0.000 | 0.001 | 1550 | 34.6 |
| 23.8 | 0.472 | 0.003 | 0.016 | 0.001 | 0.003 | 0.000 | 0.000 | 0.000 | 0.000 | 886 | 19.9 |
| 24.0 | 0.232 | 0.001 | 0.009 | 0.000 | 0.001 | 0.000 | 0.000 | 0.000 | 0.000 | 437 | 9.88 |
| 24.2 | 0.043 | 0.000 | 0.002 | 0.000 | 0.000 | 0.000 | 0.000 | 0.000 | 0.000 | 169 | 3.83 |
| 24.4 | 0.002 | 0.000 | 0.000 | 0.000 | 0.000 | 0.000 | 0.000 | 0.000 | 0.000 | 44.2 | 1 |

The peaks at 1.5 keV are below. A peak's place in LAK is the energy that has the same share of the electrons above it.

| Phase | Binding energy (eV) | In LAK (eV) | Height (b/eV per atom) | Made of |
| --- | --- | --- | --- | --- |
| PtPbF6 | 0.4 ± <0.1 | 0.4 | 1430 | Pt d 95% |
| PtPbF6 | 5.3 ± 0.1 | 5.2 | 539 | Pt d 83% |
| PtPbF6 | 6.5 ± 0.1 | 6.4 | 675 | Pt d 83% |
| PtPbF6 | 15.5 ± <0.1 | 15.5 | 7300 | Pb d 100% |
| PtPbF6 | 23.3 ± 0.6 | 23.9 | 2280 | F s 96% |

### PbF2, a competing phase

In r²SCAN, on a 7×4×4 mesh, the highest filled level is at 0.6679 eV. The settings and the last cycles are below, and then, as a sample of VASP's projections, those of the highest filled band at the first k-point. The atoms are 8 F, 4 Pb, in that order.

```
ENCUT = 500
ISMEAR = 0
SIGMA = 0.03
METAGGA = R2SCAN
LORBIT = 1
RWIGS = 0.85 1.45

       N       E                     dE             d eps       ncg     rms          rms(c)
DAV:   5    -0.279742316230E+03    0.61914E-05   -0.32717E-04  7726   0.237E-01    0.190E-02
DAV:   6    -0.279742313533E+03    0.26972E-05   -0.57120E-05  5473   0.809E-02
   1 F= -.27974231E+03 E0= -.27974231E+03  d E =-.359379E-21

band    60 # energy    0.38881864 # occ.  2.00000000
ion      s     py     pz     px    dxy    dyz    dz2    dxz  x2-y2  fy3x2   fxyz   fyz2    fz3   fxz2   fzx2    fx3    tot
    1  0.000  0.000  0.026  0.023  0.000  0.000  0.000  0.000  0.000  0.000  0.000  0.000  0.000  0.000  0.000  0.000  0.050
    2  0.000  0.000  0.026  0.023  0.000  0.000  0.000  0.000  0.000  0.000  0.000  0.000  0.000  0.000  0.000  0.000  0.050
    3  0.000  0.000  0.026  0.023  0.000  0.000  0.000  0.000  0.000  0.000  0.000  0.000  0.000  0.000  0.000  0.000  0.050
    4  0.000  0.000  0.026  0.023  0.000  0.000  0.000  0.000  0.000  0.000  0.000  0.000  0.000  0.000  0.000  0.000  0.050
    5  0.000  0.000  0.073  0.012  0.000  0.000  0.000  0.000  0.000  0.000  0.000  0.000  0.000  0.000  0.000  0.000  0.085
    6  0.000  0.000  0.073  0.012  0.000  0.000  0.000  0.000  0.000  0.000  0.000  0.000  0.000  0.000  0.000  0.000  0.085
    7  0.000  0.000  0.073  0.012  0.000  0.000  0.000  0.000  0.000  0.000  0.000  0.000  0.000  0.000  0.000  0.000  0.085
    8  0.000  0.000  0.073  0.012  0.000  0.000  0.000  0.000  0.000  0.000  0.000  0.000  0.000  0.000  0.000  0.000  0.085
    9  0.070  0.000  0.001  0.000  0.000  0.000  0.000  0.000  0.000  0.000  0.000  0.000  0.000  0.001  0.000  0.000  0.072
   10  0.070  0.000  0.001  0.000  0.000  0.000  0.000  0.000  0.000  0.000  0.000  0.000  0.000  0.001  0.000  0.000  0.072
   11  0.070  0.000  0.001  0.000  0.000  0.000  0.000  0.000  0.000  0.000  0.000  0.000  0.000  0.001  0.000  0.000  0.072
   12  0.070  0.000  0.001  0.000  0.000  0.000  0.000  0.000  0.000  0.000  0.000  0.000  0.000  0.001  0.000  0.000  0.072
tot    0.280  0.000  0.403  0.141  0.000  0.000  0.000  0.000  0.001  0.000  0.000  0.000  0.000  0.004  0.000  0.000  0.831
```

In LAK, on a 7×4×4 mesh, the highest filled level is at 0.7944 eV. The settings and the last cycles are below, and then, as a sample of VASP's projections, those of the highest filled band at the first k-point. The atoms are 8 F, 4 Pb, in that order.

```
ENCUT = 500
ISMEAR = 0
SIGMA = 0.03
METAGGA = LAK
LORBIT = 1
RWIGS = 0.85 1.45

       N       E                     dE             d eps       ncg     rms          rms(c)
DAV:   7     0.173424060454E+03    0.29989E-04   -0.17316E-04  7214   0.109E-01    0.155E-02
DAV:   8     0.173424052693E+03   -0.77608E-05   -0.99667E-06  3880   0.515E-02
   1 F= 0.17342405E+03 E0= 0.17342405E+03  d E =-.145801E-21

band    60 # energy    0.50868722 # occ.  2.00000000
ion      s     py     pz     px    dxy    dyz    dz2    dxz  x2-y2  fy3x2   fxyz   fyz2    fz3   fxz2   fzx2    fx3    tot
    1  0.000  0.000  0.026  0.023  0.000  0.000  0.000  0.000  0.000  0.000  0.000  0.000  0.000  0.000  0.000  0.000  0.049
    2  0.000  0.000  0.026  0.023  0.000  0.000  0.000  0.000  0.000  0.000  0.000  0.000  0.000  0.000  0.000  0.000  0.049
    3  0.000  0.000  0.026  0.023  0.000  0.000  0.000  0.000  0.000  0.000  0.000  0.000  0.000  0.000  0.000  0.000  0.049
    4  0.000  0.000  0.026  0.023  0.000  0.000  0.000  0.000  0.000  0.000  0.000  0.000  0.000  0.000  0.000  0.000  0.049
    5  0.000  0.000  0.073  0.012  0.000  0.000  0.000  0.000  0.000  0.000  0.000  0.000  0.000  0.000  0.000  0.000  0.085
    6  0.000  0.000  0.073  0.012  0.000  0.000  0.000  0.000  0.000  0.000  0.000  0.000  0.000  0.000  0.000  0.000  0.085
    7  0.000  0.000  0.073  0.012  0.000  0.000  0.000  0.000  0.000  0.000  0.000  0.000  0.000  0.000  0.000  0.000  0.085
    8  0.000  0.000  0.073  0.012  0.000  0.000  0.000  0.000  0.000  0.000  0.000  0.000  0.000  0.000  0.000  0.000  0.085
    9  0.071  0.000  0.001  0.000  0.000  0.000  0.000  0.000  0.000  0.000  0.000  0.000  0.000  0.001  0.000  0.000  0.073
   10  0.071  0.000  0.001  0.000  0.000  0.000  0.000  0.000  0.000  0.000  0.000  0.000  0.000  0.001  0.000  0.000  0.073
   11  0.071  0.000  0.001  0.000  0.000  0.000  0.000  0.000  0.000  0.000  0.000  0.000  0.000  0.001  0.000  0.000  0.073
   12  0.071  0.000  0.001  0.000  0.000  0.000  0.000  0.000  0.000  0.000  0.000  0.000  0.000  0.001  0.000  0.000  0.073
tot    0.284  0.000  0.400  0.139  0.000  0.000  0.000  0.000  0.001  0.000  0.000  0.000  0.000  0.004  0.000  0.000  0.830
```

The filled states of r²SCAN, per eV and atom, summed from VASP's projections with a Gaussian of standard deviation 0.15 eV, and the two spectra in barns per eV and atom, are below. Rows with next to no filled states are left out.

| Binding energy (eV) | F s | F p | Pb s | Pb p | Pb d | Pb f | At 1.5 keV | At 6 keV |
| --- | --- | --- | --- | --- | --- | --- | --- | --- |
| -0.4 | 0.000 | 0.000 | 0.000 | 0.000 | 0.000 | 0.000 | 7.08 | 0.428 |
| -0.2 | 0.000 | 0.012 | 0.007 | 0.000 | 0.000 | 0.000 | 32.9 | 1.99 |
| 0.0 | 0.000 | 0.102 | 0.058 | 0.001 | 0.000 | 0.000 | 95.9 | 5.8 |
| 0.2 | 0.001 | 0.310 | 0.174 | 0.004 | 0.001 | 0.001 | 183 | 11 |
| 0.4 | 0.002 | 0.445 | 0.247 | 0.007 | 0.001 | 0.002 | 240 | 14.4 |
| 0.6 | 0.003 | 0.406 | 0.220 | 0.007 | 0.002 | 0.002 | 225 | 13.4 |
| 0.8 | 0.002 | 0.238 | 0.113 | 0.004 | 0.001 | 0.001 | 156 | 9.05 |
| 1.0 | 0.002 | 0.127 | 0.045 | 0.003 | 0.000 | 0.000 | 84.3 | 4.71 |
| 1.2 | 0.001 | 0.058 | 0.016 | 0.001 | 0.000 | 0.000 | 41.1 | 2.12 |
| 1.4 | 0.001 | 0.047 | 0.009 | 0.001 | 0.000 | 0.000 | 27.8 | 1.1 |
| 1.6 | 0.000 | 0.057 | 0.007 | 0.001 | 0.000 | 0.000 | 52 | 1.12 |
| 1.8 | 0.000 | 0.369 | 0.003 | 0.002 | 0.004 | 0.001 | 141 | 2.27 |
| 2.0 | 0.000 | 1.670 | 0.004 | 0.008 | 0.018 | 0.007 | 273 | 4.26 |
| 2.2 | 0.000 | 2.223 | 0.005 | 0.013 | 0.027 | 0.010 | 342 | 5.59 |
| 2.4 | 0.001 | 1.361 | 0.005 | 0.016 | 0.019 | 0.006 | 304 | 5.46 |
| 2.6 | 0.001 | 0.873 | 0.005 | 0.023 | 0.012 | 0.003 | 235 | 4.87 |
| 2.8 | 0.002 | 0.768 | 0.006 | 0.029 | 0.011 | 0.003 | 196 | 4.61 |
| 3.0 | 0.002 | 0.661 | 0.005 | 0.031 | 0.010 | 0.002 | 183 | 4.68 |
| 3.2 | 0.002 | 0.698 | 0.005 | 0.039 | 0.010 | 0.003 | 184 | 4.99 |
| 3.4 | 0.002 | 0.716 | 0.004 | 0.046 | 0.010 | 0.002 | 191 | 5.38 |
| 3.6 | 0.002 | 0.692 | 0.003 | 0.049 | 0.011 | 0.002 | 197 | 5.74 |
| 3.8 | 0.002 | 0.747 | 0.003 | 0.059 | 0.012 | 0.002 | 190 | 5.72 |
| 4.0 | 0.002 | 0.596 | 0.002 | 0.054 | 0.009 | 0.001 | 152 | 4.69 |
| 4.2 | 0.001 | 0.261 | 0.001 | 0.026 | 0.003 | 0.000 | 88.8 | 2.81 |
| 4.4 | 0.000 | 0.045 | 0.000 | 0.005 | 0.000 | 0.000 | 35.2 | 1.14 |
| 4.6 | 0.000 | 0.003 | 0.000 | 0.000 | 0.000 | 0.000 | 9.41 | 0.325 |
| 4.8 | 0.000 | 0.000 | 0.000 | 0.000 | 0.000 | 0.000 | 3.68 | 0.201 |
| 5.0 | 0.000 | 0.000 | 0.004 | 0.000 | 0.000 | 0.000 | 8.06 | 0.544 |
| 5.2 | 0.001 | 0.003 | 0.015 | 0.000 | 0.000 | 0.000 | 19.9 | 1.35 |
| 5.4 | 0.003 | 0.008 | 0.036 | 0.000 | 0.000 | 0.000 | 38.5 | 2.62 |
| 5.6 | 0.004 | 0.015 | 0.052 | 0.000 | 0.000 | 0.000 | 67.5 | 4.61 |
| 5.8 | 0.006 | 0.036 | 0.097 | 0.000 | 0.000 | 0.000 | 117 | 8.03 |
| 6.0 | 0.008 | 0.084 | 0.188 | 0.001 | 0.001 | 0.000 | 184 | 12.7 |
| 6.2 | 0.007 | 0.133 | 0.262 | 0.001 | 0.001 | 0.000 | 246 | 17 |
| 6.4 | 0.006 | 0.160 | 0.300 | 0.002 | 0.002 | 0.000 | 277 | 19.3 |
| 6.6 | 0.006 | 0.163 | 0.310 | 0.001 | 0.002 | 0.000 | 256 | 17.9 |
| 6.8 | 0.002 | 0.098 | 0.190 | 0.001 | 0.001 | 0.000 | 177 | 12.4 |
| 7.0 | 0.000 | 0.026 | 0.051 | 0.000 | 0.000 | 0.000 | 84.4 | 5.94 |
| 7.2 | 0.000 | 0.002 | 0.004 | 0.000 | 0.000 | 0.000 | 26 | 1.84 |
| 14.4 | 0.000 | 0.000 | 0.000 | 0.000 | 0.046 | 0.000 | 2700 | 107 |
| 14.6 | 0.007 | 0.001 | 0.000 | 0.000 | 1.157 | 0.000 | 9130 | 363 |
| 14.8 | 0.023 | 0.009 | 0.000 | 0.000 | 6.120 | 0.000 | 17200 | 684 |
| 15.0 | 0.015 | 0.014 | 0.000 | 0.000 | 6.993 | 0.000 | 18100 | 719 |
| 15.2 | 0.002 | 0.004 | 0.000 | 0.000 | 1.691 | 0.000 | 10600 | 420 |
| 15.4 | 0.000 | 0.000 | 0.000 | 0.000 | 0.083 | 0.000 | 3430 | 136 |
| 15.6 | 0.000 | 0.000 | 0.000 | 0.000 | 0.001 | 0.000 | 618 | 24.6 |
| 21.6 | 0.012 | 0.000 | 0.000 | 0.000 | 0.000 | 0.000 | 244 | 5.3 |
| 21.8 | 0.288 | 0.000 | 0.000 | 0.000 | 0.002 | 0.000 | 769 | 16.7 |
| 22.0 | 1.261 | 0.000 | 0.001 | 0.002 | 0.010 | 0.001 | 1380 | 29.9 |
| 22.2 | 1.091 | 0.000 | 0.002 | 0.002 | 0.008 | 0.001 | 1580 | 34.3 |
| 22.4 | 0.759 | 0.000 | 0.001 | 0.002 | 0.007 | 0.001 | 1520 | 33.1 |
| 22.6 | 1.179 | 0.000 | 0.004 | 0.004 | 0.011 | 0.001 | 1410 | 30.8 |
| 22.8 | 0.707 | 0.000 | 0.004 | 0.003 | 0.005 | 0.000 | 1020 | 22.2 |
| 23.0 | 0.131 | 0.000 | 0.001 | 0.000 | 0.001 | 0.000 | 469 | 10.2 |
| 23.2 | 0.006 | 0.000 | 0.000 | 0.000 | 0.000 | 0.000 | 130 | 2.84 |

The peaks at 1.5 keV are below. A peak's place in LAK is the energy that has the same share of the electrons above it.

| Phase | Binding energy (eV) | In LAK (eV) | Height (b/eV per atom) | Made of |
| --- | --- | --- | --- | --- |
| PbF2 | 0.5 ± <0.1 | 0.5 | 242 | Pb s 72%, F p 23% |
| PbF2 | 2.2 ± <0.1 | 2.2 | 342 | F p 73%, Pb d 23% |
| PbF2 | 6.4 ± 0.1 | 6.3 | 277 | Pb s 86% |
| PbF2 | 14.9 ± 0.1 | 15.0 | 19000 | Pb d 100% |
| PbF2 | 22.2 ± 0.6 | 22.8 | 1580 | F s 98% |

### NaMnF4, a competing phase

In r²SCAN+U, on a 6×5×5 mesh, the highest filled level is at 0.1559 eV. The settings and the last cycles are below, and then, as a sample of VASP's projections, those of the highest filled band of spin up at the first k-point. The atoms are 8 F, 2 Na, 2 Mn, in that order.

```
ENCUT = 500
ISMEAR = 0
SIGMA = 0.03
ISPIN = 2
LDAU = True
LDAUL = -1 -1 2
LDAUU = 0.0 0.0 2.5
METAGGA = R2SCAN
LORBIT = 1
RWIGS = 0.85 1.45 1.39

       N       E                     dE             d eps       ncg     rms          rms(c)
DAV:  17    -0.984525257633E+02   -0.31737E-04   -0.15006E-05 10800   0.618E-02    0.828E-03
DAV:  18    -0.984525269445E+02   -0.11811E-05   -0.39926E-06  9304   0.432E-02
   1 F= -.98452527E+02 E0= -.98452527E+02  d E =-.550213E-60  mag=     8.0000

band    54 # energy    0.15586063 # occ.  1.00000000
ion      s     py     pz     px    dxy    dyz    dz2    dxz  x2-y2  fy3x2   fxyz   fyz2    fz3   fxz2   fzx2    fx3    tot
    1  0.000  0.003  0.002  0.012  0.000  0.000  0.000  0.000  0.000  0.000  0.000  0.000  0.000  0.000  0.000  0.000  0.016
    2  0.000  0.003  0.002  0.012  0.000  0.000  0.000  0.000  0.000  0.000  0.000  0.000  0.000  0.000  0.000  0.000  0.016
    3  0.000  0.003  0.002  0.012  0.000  0.000  0.000  0.000  0.000  0.000  0.000  0.000  0.000  0.000  0.000  0.000  0.016
    4  0.000  0.003  0.002  0.012  0.000  0.000  0.000  0.000  0.000  0.000  0.000  0.000  0.000  0.000  0.000  0.000  0.016
    5  0.001  0.018  0.051  0.000  0.000  0.000  0.000  0.000  0.000  0.000  0.000  0.000  0.000  0.000  0.000  0.000  0.070
    6  0.001  0.018  0.051  0.000  0.000  0.000  0.000  0.000  0.000  0.000  0.000  0.000  0.000  0.000  0.000  0.000  0.070
    7  0.001  0.018  0.051  0.000  0.000  0.000  0.000  0.000  0.000  0.000  0.000  0.000  0.000  0.000  0.000  0.000  0.070
    8  0.001  0.018  0.051  0.000  0.000  0.000  0.000  0.000  0.000  0.000  0.000  0.000  0.000  0.000  0.000  0.000  0.070
    9  0.000  0.000  0.000  0.000  0.000  0.000  0.000  0.000  0.000  0.000  0.000  0.000  0.000  0.000  0.000  0.000  0.001
   10  0.000  0.000  0.000  0.000  0.000  0.000  0.000  0.000  0.000  0.000  0.000  0.000  0.000  0.000  0.000  0.000  0.001
   11  0.018  0.000  0.000  0.000  0.000  0.114  0.123  0.004  0.038  0.000  0.000  0.000  0.000  0.000  0.000  0.000  0.296
   12  0.018  0.000  0.000  0.000  0.000  0.114  0.123  0.004  0.038  0.000  0.000  0.000  0.000  0.000  0.000  0.000  0.296
tot    0.041  0.083  0.211  0.048  0.002  0.228  0.246  0.008  0.076  0.000  0.000  0.000  0.000  0.000  0.000  0.000  0.942
```

In LAK+U, on a 6×5×5 mesh, the highest filled level is at 0.0491 eV. The settings and the last cycles are below, and then, as a sample of VASP's projections, those of the highest filled band of spin up at the first k-point. The atoms are 8 F, 2 Na, 2 Mn, in that order.

```
ENCUT = 500
ISMEAR = 0
SIGMA = 0.03
ISPIN = 2
LDAU = True
LDAUL = -1 -1 2
LDAUU = 0.0 0.0 2.5
METAGGA = LAK
LORBIT = 1
RWIGS = 0.85 1.45 1.39

       N       E                     dE             d eps       ncg     rms          rms(c)
DAV:  17    -0.491351110519E+02   -0.20708E-04   -0.12170E-04 19008   0.164E-01    0.149E-02
DAV:  18    -0.491351202306E+02   -0.91787E-05   -0.21827E-05 11280   0.966E-02
   1 F= -.49135120E+02 E0= -.49135120E+02  d E =-.351873E-68  mag=     8.0001

band    54 # energy    0.04910311 # occ.  1.00000000
ion      s     py     pz     px    dxy    dyz    dz2    dxz  x2-y2  fy3x2   fxyz   fyz2    fz3   fxz2   fzx2    fx3    tot
    1  0.000  0.003  0.001  0.011  0.000  0.000  0.000  0.000  0.000  0.000  0.000  0.000  0.000  0.000  0.000  0.000  0.015
    2  0.000  0.003  0.001  0.011  0.000  0.000  0.000  0.000  0.000  0.000  0.000  0.000  0.000  0.000  0.000  0.000  0.015
    3  0.000  0.003  0.001  0.011  0.000  0.000  0.000  0.000  0.000  0.000  0.000  0.000  0.000  0.000  0.000  0.000  0.015
    4  0.000  0.003  0.001  0.011  0.000  0.000  0.000  0.000  0.000  0.000  0.000  0.000  0.000  0.000  0.000  0.000  0.015
    5  0.001  0.019  0.053  0.000  0.000  0.000  0.000  0.000  0.000  0.000  0.000  0.000  0.000  0.000  0.000  0.000  0.073
    6  0.001  0.019  0.053  0.000  0.000  0.000  0.000  0.000  0.000  0.000  0.000  0.000  0.000  0.000  0.000  0.000  0.073
    7  0.001  0.019  0.053  0.000  0.000  0.000  0.000  0.000  0.000  0.000  0.000  0.000  0.000  0.000  0.000  0.000  0.073
    8  0.001  0.019  0.053  0.000  0.000  0.000  0.000  0.000  0.000  0.000  0.000  0.000  0.000  0.000  0.000  0.000  0.073
    9  0.000  0.000  0.000  0.000  0.000  0.000  0.000  0.000  0.000  0.000  0.000  0.000  0.000  0.000  0.000  0.000  0.001
   10  0.000  0.000  0.000  0.000  0.000  0.000  0.000  0.000  0.000  0.000  0.000  0.000  0.000  0.000  0.000  0.000  0.001
   11  0.018  0.000  0.000  0.000  0.000  0.117  0.120  0.003  0.034  0.000  0.000  0.000  0.000  0.000  0.000  0.000  0.293
   12  0.018  0.000  0.000  0.000  0.000  0.117  0.120  0.003  0.034  0.000  0.000  0.000  0.000  0.000  0.000  0.000  0.293
tot    0.040  0.086  0.216  0.046  0.002  0.235  0.240  0.007  0.069  0.000  0.000  0.000  0.000  0.000  0.000  0.000  0.941
```

The filled states of r²SCAN+U, per eV and atom, summed from VASP's projections with a Gaussian of standard deviation 0.15 eV, and the two spectra in barns per eV and atom, are below. Rows with next to no filled states are left out.

| Binding energy (eV) | F s | F p | Na s | Na p | Na d | Na f | Mn s | Mn p | Mn d | Mn f | At 1.5 keV | At 6 keV |
| --- | --- | --- | --- | --- | --- | --- | --- | --- | --- | --- | --- | --- |
| -0.2 | 0.000 | 0.003 | 0.000 | 0.000 | 0.000 | 0.000 | 0.000 | 0.000 | 0.005 | 0.000 | 5.5 | 0.05 |
| 0.0 | 0.000 | 0.018 | 0.000 | 0.000 | 0.000 | 0.000 | 0.002 | 0.000 | 0.029 | 0.000 | 13.4 | 0.119 |
| 0.2 | 0.001 | 0.034 | 0.000 | 0.000 | 0.000 | 0.000 | 0.003 | 0.001 | 0.056 | 0.000 | 22.6 | 0.195 |
| 0.4 | 0.001 | 0.042 | 0.000 | 0.000 | 0.000 | 0.000 | 0.003 | 0.001 | 0.071 | 0.001 | 30.7 | 0.256 |
| 0.6 | 0.001 | 0.051 | 0.000 | 0.000 | 0.000 | 0.000 | 0.004 | 0.001 | 0.092 | 0.001 | 36.4 | 0.293 |
| 0.8 | 0.001 | 0.056 | 0.000 | 0.000 | 0.000 | 0.000 | 0.003 | 0.001 | 0.103 | 0.001 | 36.7 | 0.283 |
| 1.0 | 0.001 | 0.041 | 0.000 | 0.000 | 0.000 | 0.000 | 0.002 | 0.001 | 0.076 | 0.000 | 30.8 | 0.221 |
| 1.2 | 0.000 | 0.023 | 0.000 | 0.000 | 0.000 | 0.000 | 0.001 | 0.000 | 0.039 | 0.000 | 29.1 | 0.172 |
| 1.4 | 0.000 | 0.054 | 0.000 | 0.001 | 0.001 | 0.000 | 0.000 | 0.000 | 0.048 | 0.000 | 51.8 | 0.247 |
| 1.6 | 0.000 | 0.262 | 0.001 | 0.003 | 0.002 | 0.001 | 0.000 | 0.000 | 0.235 | 0.000 | 100 | 0.455 |
| 1.8 | 0.000 | 0.425 | 0.002 | 0.004 | 0.003 | 0.001 | 0.000 | 0.000 | 0.405 | 0.001 | 136 | 0.622 |
| 2.0 | 0.000 | 0.368 | 0.001 | 0.002 | 0.002 | 0.001 | 0.000 | 0.001 | 0.263 | 0.001 | 133 | 0.636 |
| 2.2 | 0.000 | 0.488 | 0.000 | 0.001 | 0.001 | 0.001 | 0.000 | 0.001 | 0.092 | 0.004 | 122 | 0.633 |
| 2.4 | 0.000 | 0.698 | 0.001 | 0.002 | 0.003 | 0.002 | 0.001 | 0.002 | 0.034 | 0.011 | 137 | 0.773 |
| 2.6 | 0.001 | 1.075 | 0.001 | 0.005 | 0.006 | 0.003 | 0.002 | 0.005 | 0.055 | 0.022 | 174 | 1.04 |
| 2.8 | 0.001 | 1.337 | 0.002 | 0.010 | 0.010 | 0.004 | 0.003 | 0.010 | 0.067 | 0.027 | 203 | 1.27 |
| 3.0 | 0.002 | 1.213 | 0.004 | 0.013 | 0.011 | 0.004 | 0.004 | 0.012 | 0.067 | 0.023 | 199 | 1.3 |
| 3.2 | 0.002 | 0.876 | 0.005 | 0.011 | 0.007 | 0.003 | 0.003 | 0.013 | 0.064 | 0.017 | 174 | 1.2 |
| 3.4 | 0.002 | 0.701 | 0.006 | 0.008 | 0.005 | 0.002 | 0.002 | 0.021 | 0.063 | 0.014 | 153 | 1.13 |
| 3.6 | 0.002 | 0.670 | 0.006 | 0.007 | 0.004 | 0.002 | 0.001 | 0.037 | 0.050 | 0.014 | 144 | 1.13 |
| 3.8 | 0.002 | 0.632 | 0.005 | 0.006 | 0.004 | 0.002 | 0.001 | 0.047 | 0.048 | 0.012 | 138 | 1.12 |
| 4.0 | 0.002 | 0.544 | 0.003 | 0.004 | 0.003 | 0.001 | 0.001 | 0.040 | 0.063 | 0.007 | 129 | 1.04 |
| 4.2 | 0.002 | 0.425 | 0.002 | 0.003 | 0.003 | 0.001 | 0.002 | 0.020 | 0.088 | 0.003 | 130 | 1.01 |
| 4.4 | 0.002 | 0.535 | 0.002 | 0.004 | 0.003 | 0.001 | 0.005 | 0.020 | 0.172 | 0.003 | 152 | 1.19 |
| 4.6 | 0.002 | 0.673 | 0.004 | 0.006 | 0.003 | 0.001 | 0.010 | 0.036 | 0.227 | 0.006 | 177 | 1.49 |
| 4.8 | 0.003 | 0.635 | 0.005 | 0.006 | 0.003 | 0.001 | 0.014 | 0.038 | 0.205 | 0.006 | 181 | 1.65 |
| 5.0 | 0.003 | 0.486 | 0.004 | 0.004 | 0.003 | 0.001 | 0.015 | 0.027 | 0.168 | 0.004 | 170 | 1.7 |
| 5.2 | 0.004 | 0.456 | 0.003 | 0.004 | 0.003 | 0.001 | 0.022 | 0.019 | 0.201 | 0.002 | 165 | 1.82 |
| 5.4 | 0.005 | 0.482 | 0.003 | 0.004 | 0.003 | 0.001 | 0.033 | 0.015 | 0.226 | 0.002 | 162 | 1.9 |
| 5.6 | 0.003 | 0.364 | 0.002 | 0.003 | 0.002 | 0.001 | 0.030 | 0.009 | 0.208 | 0.001 | 143 | 1.71 |
| 5.8 | 0.001 | 0.256 | 0.002 | 0.002 | 0.001 | 0.000 | 0.020 | 0.004 | 0.198 | 0.000 | 113 | 1.35 |
| 6.0 | 0.001 | 0.169 | 0.001 | 0.001 | 0.001 | 0.000 | 0.016 | 0.004 | 0.107 | 0.000 | 84.9 | 1.05 |
| 6.2 | 0.001 | 0.159 | 0.000 | 0.001 | 0.000 | 0.000 | 0.017 | 0.003 | 0.095 | 0.000 | 63.6 | 0.833 |
| 6.4 | 0.001 | 0.109 | 0.000 | 0.000 | 0.000 | 0.000 | 0.011 | 0.001 | 0.074 | 0.000 | 42.3 | 0.559 |
| 6.6 | 0.000 | 0.023 | 0.000 | 0.000 | 0.000 | 0.000 | 0.002 | 0.000 | 0.017 | 0.000 | 20 | 0.258 |
| 6.8 | 0.000 | 0.001 | 0.000 | 0.000 | 0.000 | 0.000 | 0.000 | 0.000 | 0.001 | 0.000 | 5.81 | 0.0731 |
| 20.4 | 0.000 | 0.000 | 0.000 | 0.002 | 0.000 | 0.000 | 0.000 | 0.000 | 0.000 | 0.000 | 43 | 0.356 |
| 20.6 | 0.004 | 0.000 | 0.000 | 0.083 | 0.000 | 0.000 | 0.000 | 0.000 | 0.000 | 0.000 | 193 | 1.56 |
| 20.8 | 0.034 | 0.001 | 0.000 | 0.935 | 0.000 | 0.000 | 0.000 | 0.001 | 0.001 | 0.000 | 484 | 3.84 |
| 21.0 | 0.061 | 0.002 | 0.000 | 2.354 | 0.000 | 0.000 | 0.001 | 0.002 | 0.002 | 0.001 | 679 | 5.27 |
| 21.2 | 0.023 | 0.001 | 0.000 | 1.286 | 0.000 | 0.000 | 0.000 | 0.001 | 0.001 | 0.000 | 532 | 4.05 |
| 21.4 | 0.002 | 0.000 | 0.000 | 0.139 | 0.000 | 0.000 | 0.000 | 0.000 | 0.000 | 0.000 | 231 | 1.73 |
| 21.6 | 0.000 | 0.000 | 0.000 | 0.003 | 0.000 | 0.000 | 0.000 | 0.000 | 0.000 | 0.000 | 55.7 | 0.411 |
| 22.4 | 0.002 | 0.000 | 0.000 | 0.000 | 0.000 | 0.000 | 0.000 | 0.000 | 0.000 | 0.000 | 91.7 | 1.93 |
| 22.6 | 0.070 | 0.000 | 0.000 | 0.002 | 0.000 | 0.000 | 0.000 | 0.003 | 0.001 | 0.001 | 389 | 8.17 |
| 22.8 | 0.560 | 0.001 | 0.001 | 0.020 | 0.002 | 0.001 | 0.001 | 0.018 | 0.008 | 0.008 | 991 | 20.8 |
| 23.0 | 1.279 | 0.002 | 0.002 | 0.051 | 0.004 | 0.002 | 0.004 | 0.029 | 0.033 | 0.014 | 1610 | 33.8 |
| 23.2 | 1.302 | 0.002 | 0.001 | 0.042 | 0.002 | 0.002 | 0.005 | 0.025 | 0.036 | 0.011 | 1800 | 37.9 |
| 23.4 | 1.024 | 0.001 | 0.001 | 0.019 | 0.001 | 0.001 | 0.010 | 0.021 | 0.018 | 0.009 | 1550 | 32.8 |
| 23.6 | 0.697 | 0.001 | 0.001 | 0.011 | 0.001 | 0.000 | 0.019 | 0.008 | 0.010 | 0.003 | 1090 | 23.3 |
| 23.8 | 0.349 | 0.001 | 0.000 | 0.006 | 0.000 | 0.000 | 0.014 | 0.002 | 0.004 | 0.001 | 617 | 13.3 |
| 24.0 | 0.073 | 0.000 | 0.000 | 0.001 | 0.000 | 0.000 | 0.003 | 0.000 | 0.001 | 0.000 | 255 | 5.51 |
| 24.2 | 0.004 | 0.000 | 0.000 | 0.000 | 0.000 | 0.000 | 0.000 | 0.000 | 0.000 | 0.000 | 70 | 1.52 |

The peaks at 1.5 keV are below. A peak's place in LAK is the energy that has the same share of the electrons above it.

| Phase | Binding energy (eV) | In LAK (eV) | Height (b/eV per atom) | Made of |
| --- | --- | --- | --- | --- |
| NaMnF4 | 1.9 ± <0.1 | 1.9 | 138 | Mn d 57%, F p 42% |
| NaMnF4 | 2.9 ± 0.1 | 2.8 | 205 | F p 85% |
| NaMnF4 | 4.7 ± 0.1 | 4.6 | 182 | F p 49%, Mn d 31%, Mn p 11% |
| NaMnF4 | 21.0 ± <0.1 | 21.0 | 679 | Na p 91% |
| NaMnF4 | 23.2 ± 0.5 | 23.7 | 1800 | F s 98% |

### CF4, a competing phase

In r²SCAN, on a 8×7×4 mesh, the highest filled level is at -3.9175 eV. The settings and the last cycles are below, and then, as a sample of VASP's projections, those of the highest filled band at the first k-point. The atoms are 2 C, 8 F, in that order.

```
ENCUT = 500
ISMEAR = 0
SIGMA = 0.03
METAGGA = R2SCAN
LORBIT = 1
RWIGS = 0.85 0.85

       N       E                     dE             d eps       ncg     rms          rms(c)
DAV:   7    -0.646951520559E+02   -0.13870E-04   -0.12023E-05  7752   0.328E-02    0.463E-03
DAV:   8    -0.646951512247E+02    0.83123E-06   -0.27664E-06  7744   0.284E-02
   1 F= -.64695151E+02 E0= -.64695151E+02  d E =-.167540E-17

band    32 # energy   -3.99169288 # occ.  2.00000000
ion      s     py     pz     px    dxy    dyz    dz2    dxz  x2-y2    tot
    1  0.000  0.000  0.000  0.000  0.000  0.000  0.000  0.000  0.000  0.000
    2  0.000  0.000  0.000  0.000  0.000  0.000  0.000  0.000  0.000  0.000
    3  0.000  0.000  0.089  0.011  0.000  0.000  0.000  0.000  0.000  0.101
    4  0.000  0.000  0.089  0.011  0.000  0.000  0.000  0.000  0.000  0.101
    5  0.000  0.000  0.089  0.011  0.000  0.000  0.000  0.000  0.000  0.101
    6  0.000  0.000  0.089  0.011  0.000  0.000  0.000  0.000  0.000  0.101
    7  0.000  0.000  0.011  0.097  0.000  0.000  0.000  0.000  0.000  0.109
    8  0.000  0.000  0.011  0.097  0.000  0.000  0.000  0.000  0.000  0.109
    9  0.000  0.000  0.011  0.097  0.000  0.000  0.000  0.000  0.000  0.109
   10  0.000  0.000  0.011  0.097  0.000  0.000  0.000  0.000  0.000  0.109
tot    0.000  0.002  0.403  0.433  0.000  0.000  0.000  0.000  0.000  0.839
```

In LAK, on a 8×7×4 mesh, the highest filled level is at -3.9671 eV. The settings and the last cycles are below, and then, as a sample of VASP's projections, those of the highest filled band at the first k-point. The atoms are 2 C, 8 F, in that order.

```
ENCUT = 500
ISMEAR = 0
SIGMA = 0.03
METAGGA = LAK
LORBIT = 1
RWIGS = 0.85 0.85

       N       E                     dE             d eps       ncg     rms          rms(c)
DAV:   7    -0.498815225629E+02    0.22842E-04   -0.26310E-05  8520   0.635E-02    0.600E-03
DAV:   8    -0.498815230988E+02   -0.53592E-06   -0.15390E-05  7824   0.337E-02
   1 F= -.49881523E+02 E0= -.49881523E+02  d E =-.151960E-20

band    32 # energy   -4.04425835 # occ.  2.00000000
ion      s     py     pz     px    dxy    dyz    dz2    dxz  x2-y2    tot
    1  0.000  0.000  0.000  0.000  0.000  0.000  0.000  0.000  0.000  0.000
    2  0.000  0.000  0.000  0.000  0.000  0.000  0.000  0.000  0.000  0.000
    3  0.000  0.000  0.089  0.012  0.000  0.000  0.000  0.000  0.000  0.101
    4  0.000  0.000  0.089  0.011  0.000  0.000  0.000  0.000  0.000  0.101
    5  0.000  0.000  0.089  0.012  0.000  0.000  0.000  0.000  0.000  0.101
    6  0.000  0.000  0.089  0.011  0.000  0.000  0.000  0.000  0.000  0.101
    7  0.000  0.000  0.011  0.097  0.000  0.000  0.000  0.000  0.000  0.109
    8  0.000  0.000  0.011  0.097  0.000  0.000  0.000  0.000  0.000  0.109
    9  0.000  0.000  0.011  0.097  0.000  0.000  0.000  0.000  0.000  0.109
   10  0.000  0.000  0.011  0.097  0.000  0.000  0.000  0.000  0.000  0.109
tot    0.000  0.003  0.402  0.433  0.000  0.000  0.000  0.000  0.000  0.838
```

The filled states of r²SCAN, per eV and atom, summed from VASP's projections with a Gaussian of standard deviation 0.15 eV, and the two spectra in barns per eV and atom, are below. Rows with next to no filled states are left out.

| Binding energy (eV) | C s | C p | C d | F s | F p | F d | At 1.5 keV | At 6 keV |
| --- | --- | --- | --- | --- | --- | --- | --- | --- |
| -0.4 | 0.000 | 0.000 | 0.000 | 0.000 | 0.008 | 0.000 | 21.8 | 0.118 |
| -0.2 | 0.000 | 0.000 | 0.000 | 0.000 | 0.221 | 0.000 | 80.3 | 0.435 |
| 0.0 | 0.000 | 0.000 | 0.000 | 0.000 | 1.326 | 0.000 | 171 | 0.929 |
| 0.2 | 0.000 | 0.000 | 0.001 | 0.000 | 2.154 | 0.000 | 215 | 1.16 |
| 0.4 | 0.000 | 0.000 | 0.000 | 0.000 | 1.092 | 0.000 | 161 | 0.871 |
| 0.6 | 0.000 | 0.000 | 0.000 | 0.000 | 0.176 | 0.000 | 83.1 | 0.452 |
| 0.8 | 0.000 | 0.001 | 0.004 | 0.000 | 0.162 | 0.000 | 67.3 | 0.371 |
| 1.0 | 0.000 | 0.005 | 0.021 | 0.001 | 0.771 | 0.001 | 110 | 0.609 |
| 1.2 | 0.000 | 0.009 | 0.035 | 0.001 | 1.300 | 0.002 | 149 | 0.831 |
| 1.4 | 0.000 | 0.007 | 0.027 | 0.001 | 1.000 | 0.001 | 149 | 0.837 |
| 1.6 | 0.000 | 0.005 | 0.020 | 0.001 | 0.762 | 0.001 | 136 | 0.767 |
| 1.8 | 0.000 | 0.005 | 0.023 | 0.002 | 0.888 | 0.002 | 136 | 0.771 |
| 2.0 | 0.000 | 0.004 | 0.024 | 0.001 | 1.010 | 0.002 | 142 | 0.796 |
| 2.2 | 0.000 | 0.002 | 0.023 | 0.001 | 1.020 | 0.002 | 128 | 0.714 |
| 2.4 | 0.000 | 0.001 | 0.014 | 0.000 | 0.609 | 0.001 | 87.5 | 0.486 |
| 2.6 | 0.000 | 0.000 | 0.003 | 0.000 | 0.148 | 0.000 | 40.9 | 0.226 |
| 2.8 | 0.000 | 0.000 | 0.000 | 0.000 | 0.011 | 0.000 | 12.2 | 0.0676 |
| 5.2 | 0.000 | 0.002 | 0.000 | 0.001 | 0.006 | 0.000 | 30.6 | 0.401 |
| 5.4 | 0.000 | 0.052 | 0.000 | 0.016 | 0.162 | 0.003 | 109 | 1.43 |
| 5.6 | 0.000 | 0.283 | 0.002 | 0.084 | 0.877 | 0.015 | 230 | 3.01 |
| 5.8 | 0.000 | 0.444 | 0.003 | 0.130 | 1.382 | 0.023 | 292 | 3.81 |
| 6.0 | 0.000 | 0.271 | 0.002 | 0.078 | 0.850 | 0.014 | 229 | 2.98 |
| 6.2 | 0.000 | 0.066 | 0.000 | 0.019 | 0.209 | 0.003 | 112 | 1.45 |
| 6.4 | 0.000 | 0.006 | 0.000 | 0.002 | 0.018 | 0.000 | 34 | 0.438 |
| 6.6 | 0.000 | 0.000 | 0.000 | 0.000 | 0.000 | 0.000 | 6.36 | 0.0816 |
| 7.8 | 0.000 | 0.000 | 0.000 | 0.000 | 0.001 | 0.000 | 22 | 0.386 |
| 8.0 | 0.012 | 0.000 | 0.000 | 0.010 | 0.026 | 0.001 | 90.1 | 1.58 |
| 8.2 | 0.110 | 0.000 | 0.000 | 0.087 | 0.231 | 0.005 | 206 | 3.62 |
| 8.4 | 0.206 | 0.000 | 0.000 | 0.160 | 0.430 | 0.010 | 266 | 4.66 |
| 8.6 | 0.097 | 0.000 | 0.000 | 0.074 | 0.203 | 0.005 | 197 | 3.44 |
| 8.8 | 0.015 | 0.000 | 0.000 | 0.011 | 0.031 | 0.001 | 84.4 | 1.48 |
| 9.0 | 0.001 | 0.000 | 0.000 | 0.001 | 0.002 | 0.000 | 21.4 | 0.373 |
| 22.2 | 0.000 | 0.000 | 0.000 | 0.004 | 0.000 | 0.000 | 235 | 4.97 |
| 22.4 | 0.000 | 0.018 | 0.003 | 0.192 | 0.006 | 0.000 | 909 | 19.2 |
| 22.6 | 0.000 | 0.142 | 0.024 | 1.537 | 0.050 | 0.004 | 1920 | 40.7 |
| 22.8 | 0.000 | 0.213 | 0.036 | 2.307 | 0.075 | 0.005 | 2230 | 47.2 |
| 23.0 | 0.000 | 0.061 | 0.010 | 0.657 | 0.021 | 0.002 | 1410 | 29.9 |
| 23.2 | 0.000 | 0.003 | 0.001 | 0.035 | 0.001 | 0.000 | 492 | 10.4 |
| 25.2 | 0.000 | 0.000 | 0.000 | 0.000 | 0.000 | 0.000 | 51.9 | 1.07 |
| 25.4 | 0.008 | 0.000 | 0.000 | 0.030 | 0.003 | 0.000 | 225 | 4.65 |
| 25.6 | 0.089 | 0.000 | 0.000 | 0.332 | 0.030 | 0.002 | 529 | 11 |
| 25.8 | 0.179 | 0.000 | 0.000 | 0.668 | 0.060 | 0.005 | 679 | 14.1 |
| 26.0 | 0.065 | 0.000 | 0.000 | 0.245 | 0.022 | 0.002 | 475 | 9.83 |
| 26.2 | 0.004 | 0.000 | 0.000 | 0.017 | 0.001 | 0.000 | 181 | 3.75 |

The peaks at 1.5 keV are below. A peak's place in LAK is the energy that has the same share of the electrons above it.

| Phase | Binding energy (eV) | In LAK (eV) | Height (b/eV per atom) | Made of |
| --- | --- | --- | --- | --- |
| CF4 | 0.2 ± <0.1 | 0.2 | 215 | F p 100% |
| CF4 | 1.3 ± <0.1 | 1.3 | 153 | F p 99% |
| CF4 | 5.8 ± 0.1 | 5.9 | 292 | F p 50%, F s 48% |
| CF4 | 8.4 ± 0.2 | 8.6 | 266 | F s 59%, C s 25%, F p 15% |
| CF4 | 22.7 ± 0.6 | 23.3 | 2230 | F s 100% |
| CF4 | 25.8 ± 0.6 | 26.4 | 679 | F s 91% |

### Na2PtF6, a competing phase

In r²SCAN, on a 6×4×4 mesh, the highest filled level is at -0.7088 eV. The settings and the last cycles are below, and then, as a sample of VASP's projections, those of the highest filled band at the first k-point. The atoms are 18 F, 6 Na, 3 Pt, in that order.

```
ENCUT = 500
ISMEAR = 0
SIGMA = 0.03
METAGGA = R2SCAN
LORBIT = 1
RWIGS = 0.85 1.45 1.36

       N       E                     dE             d eps       ncg     rms          rms(c)
DAV:   6    -0.293904757426E+03    0.12146E-03   -0.15310E-04  5384   0.889E-02    0.119E-01
DAV:   7    -0.293904760650E+03   -0.32247E-05   -0.17951E-05  3152   0.331E-02
   1 F= -.29390476E+03 E0= -.29390476E+03  d E =-.630470E-15

band   111 # energy   -0.80885930 # occ.  2.00000000
ion      s     py     pz     px    dxy    dyz    dz2    dxz  x2-y2  fy3x2   fxyz   fyz2    fz3   fxz2   fzx2    fx3    tot
    1  0.000  0.000  0.001  0.000  0.000  0.000  0.000  0.000  0.000  0.000  0.000  0.000  0.000  0.000  0.000  0.000  0.001
    2  0.000  0.001  0.001  0.002  0.000  0.000  0.000  0.000  0.000  0.000  0.000  0.000  0.000  0.000  0.000  0.000  0.003
    3  0.000  0.002  0.000  0.003  0.000  0.000  0.000  0.000  0.000  0.000  0.000  0.000  0.000  0.000  0.000  0.000  0.004
    4  0.000  0.004  0.000  0.000  0.000  0.000  0.000  0.000  0.000  0.000  0.000  0.000  0.000  0.000  0.000  0.000  0.004
    5  0.000  0.000  0.001  0.002  0.000  0.000  0.000  0.000  0.000  0.000  0.000  0.000  0.000  0.000  0.000  0.000  0.003
    6  0.000  0.000  0.001  0.000  0.000  0.000  0.000  0.000  0.000  0.000  0.000  0.000  0.000  0.000  0.000  0.000  0.001
    7  0.000  0.004  0.012  0.002  0.000  0.000  0.000  0.000  0.000  0.000  0.000  0.000  0.000  0.000  0.000  0.000  0.018
    8  0.000  0.001  0.003  0.034  0.000  0.000  0.000  0.000  0.000  0.000  0.000  0.000  0.000  0.000  0.000  0.000  0.038
    9  0.000  0.023  0.003  0.002  0.000  0.000  0.000  0.000  0.000  0.000  0.000  0.000  0.000  0.000  0.000  0.000  0.028
   10  0.000  0.013  0.003  0.011  0.000  0.000  0.000  0.000  0.000  0.000  0.000  0.000  0.000  0.000  0.000  0.000  0.028
   11  0.000  0.020  0.002  0.015  0.000  0.000  0.000  0.000  0.000  0.000  0.000  0.000  0.000  0.000  0.000  0.000  0.038
   12  0.000  0.005  0.012  0.001  0.000  0.000  0.000  0.000  0.000  0.000  0.000  0.000  0.000  0.000  0.000  0.000  0.018
   13  0.000  0.033  0.005  0.000  0.000  0.000  0.000  0.000  0.000  0.000  0.000  0.000  0.000  0.000  0.000  0.000  0.039
   14  0.000  0.001  0.011  0.004  0.000  0.000  0.000  0.000  0.000  0.000  0.000  0.000  0.000  0.000  0.000  0.000  0.016
   15  0.000  0.000  0.001  0.028  0.000  0.000  0.000  0.000  0.000  0.000  0.000  0.000  0.000  0.000  0.000  0.000  0.030
   16  0.000  0.022  0.001  0.006  0.000  0.000  0.000  0.000  0.000  0.000  0.000  0.000  0.000  0.000  0.000  0.000  0.030
   17  0.000  0.005  0.011  0.000  0.000  0.000  0.000  0.000  0.000  0.000  0.000  0.000  0.000  0.000  0.000  0.000  0.016
   18  0.000  0.011  0.005  0.022  0.000  0.000  0.000  0.000  0.000  0.000  0.000  0.000  0.000  0.000  0.000  0.000  0.039
   19  0.000  0.000  0.000  0.000  0.000  0.001  0.000  0.000  0.000  0.000  0.000  0.000  0.000  0.000  0.000  0.000  0.001
   20  0.000  0.000  0.000  0.001  0.000  0.000  0.000  0.000  0.000  0.000  0.000  0.000  0.000  0.000  0.000  0.000  0.002
   21  0.000  0.000  0.000  0.000  0.000  0.000  0.000  0.000  0.000  0.000  0.000  0.000  0.000  0.000  0.000  0.000  0.001
   22  0.000  0.000  0.000  0.000  0.000  0.000  0.000  0.000  0.000  0.000  0.000  0.000  0.000  0.000  0.000  0.000  0.001
   23  0.001  0.000  0.000  0.001  0.000  0.000  0.000  0.000  0.000  0.000  0.000  0.000  0.000  0.000  0.000  0.000  0.003
   24  0.001  0.000  0.000  0.001  0.000  0.000  0.000  0.000  0.000  0.000  0.000  0.000  0.000  0.000  0.000  0.000  0.003
   25  0.000  0.000  0.000  0.000  0.004  0.008  0.000  0.003  0.011  0.000  0.000  0.000  0.000  0.000  0.000  0.000  0.026
   26  0.000  0.000  0.000  0.000  0.148  0.026  0.000  0.069  0.014  0.000  0.000  0.000  0.000  0.000  0.000  0.000  0.257
   27  0.000  0.000  0.000  0.000  0.008  0.095  0.000  0.000  0.154  0.000  0.000  0.000  0.000  0.000  0.000  0.000  0.257
tot    0.003  0.148  0.072  0.136  0.161  0.131  0.000  0.072  0.180  0.000  0.000  0.000  0.000  0.001  0.000  0.000  0.905
```

In LAK, on a 6×4×4 mesh, the highest filled level is at -0.7927 eV. The settings and the last cycles are below, and then, as a sample of VASP's projections, those of the highest filled band at the first k-point. The atoms are 18 F, 6 Na, 3 Pt, in that order.

```
ENCUT = 500
ISMEAR = 0
SIGMA = 0.03
METAGGA = LAK
LORBIT = 1
RWIGS = 0.85 1.45 1.36

       N       E                     dE             d eps       ncg     rms          rms(c)
DAV:   6     0.665710958127E+02    0.25857E-04   -0.37890E-04  5896   0.898E-02    0.435E-02
DAV:   7     0.665710831134E+02   -0.12699E-04   -0.26663E-05  3904   0.370E-02
   1 F= 0.66571083E+02 E0= 0.66571083E+02  d E =-.204380E-34

band   111 # energy   -0.89765621 # occ.  2.00000000
ion      s     py     pz     px    dxy    dyz    dz2    dxz  x2-y2  fy3x2   fxyz   fyz2    fz3   fxz2   fzx2    fx3    tot
    1  0.000  0.005  0.000  0.000  0.000  0.000  0.000  0.000  0.000  0.000  0.000  0.000  0.000  0.000  0.000  0.000  0.005
    2  0.000  0.000  0.000  0.002  0.000  0.000  0.000  0.000  0.000  0.000  0.000  0.000  0.000  0.000  0.000  0.000  0.002
    3  0.000  0.000  0.001  0.001  0.000  0.000  0.000  0.000  0.000  0.000  0.000  0.000  0.000  0.000  0.000  0.000  0.002
    4  0.000  0.000  0.001  0.000  0.000  0.000  0.000  0.000  0.000  0.000  0.000  0.000  0.000  0.000  0.000  0.000  0.001
    5  0.000  0.002  0.000  0.002  0.000  0.000  0.000  0.000  0.000  0.000  0.000  0.000  0.000  0.000  0.000  0.000  0.004
    6  0.000  0.001  0.000  0.003  0.000  0.000  0.000  0.000  0.000  0.000  0.000  0.000  0.000  0.000  0.000  0.000  0.004
    7  0.000  0.022  0.001  0.011  0.000  0.000  0.000  0.000  0.000  0.000  0.000  0.000  0.000  0.000  0.000  0.000  0.034
    8  0.000  0.004  0.011  0.001  0.000  0.000  0.000  0.000  0.000  0.000  0.000  0.000  0.000  0.000  0.000  0.000  0.016
    9  0.000  0.012  0.006  0.015  0.000  0.000  0.000  0.000  0.000  0.000  0.000  0.000  0.000  0.000  0.000  0.000  0.033
   10  0.000  0.013  0.010  0.000  0.000  0.000  0.000  0.000  0.000  0.000  0.000  0.000  0.000  0.000  0.000  0.000  0.023
   11  0.000  0.014  0.007  0.000  0.000  0.000  0.000  0.000  0.000  0.000  0.000  0.000  0.000  0.000  0.000  0.000  0.021
   12  0.000  0.000  0.000  0.038  0.000  0.000  0.000  0.000  0.000  0.000  0.000  0.000  0.000  0.000  0.000  0.000  0.039
   13  0.000  0.011  0.004  0.007  0.000  0.000  0.000  0.000  0.000  0.000  0.000  0.000  0.000  0.000  0.000  0.000  0.022
   14  0.000  0.017  0.002  0.022  0.000  0.000  0.000  0.000  0.000  0.000  0.000  0.000  0.000  0.000  0.000  0.000  0.042
   15  0.000  0.007  0.012  0.003  0.000  0.000  0.000  0.000  0.000  0.000  0.000  0.000  0.000  0.000  0.000  0.000  0.022
   16  0.000  0.023  0.009  0.000  0.000  0.000  0.000  0.000  0.000  0.000  0.000  0.000  0.000  0.000  0.000  0.000  0.033
   17  0.000  0.001  0.000  0.036  0.000  0.000  0.000  0.000  0.000  0.000  0.000  0.000  0.000  0.000  0.000  0.000  0.037
   18  0.000  0.006  0.009  0.000  0.000  0.000  0.000  0.000  0.000  0.000  0.000  0.000  0.000  0.000  0.000  0.000  0.015
   19  0.000  0.001  0.000  0.000  0.000  0.000  0.000  0.000  0.000  0.000  0.000  0.000  0.000  0.000  0.000  0.000  0.002
   20  0.000  0.000  0.000  0.000  0.000  0.000  0.000  0.001  0.000  0.000  0.000  0.000  0.000  0.000  0.000  0.000  0.001
   21  0.000  0.000  0.000  0.001  0.000  0.000  0.000  0.000  0.000  0.000  0.000  0.000  0.000  0.000  0.000  0.000  0.002
   22  0.001  0.001  0.000  0.000  0.000  0.000  0.000  0.000  0.000  0.000  0.000  0.000  0.000  0.000  0.000  0.000  0.003
   23  0.000  0.000  0.000  0.000  0.000  0.000  0.000  0.000  0.000  0.000  0.000  0.000  0.000  0.000  0.000  0.000  0.001
   24  0.001  0.000  0.000  0.001  0.000  0.000  0.000  0.000  0.000  0.000  0.000  0.000  0.000  0.000  0.000  0.000  0.002
   25  0.000  0.000  0.000  0.000  0.008  0.005  0.000  0.006  0.006  0.000  0.000  0.000  0.000  0.000  0.000  0.000  0.026
   26  0.000  0.000  0.000  0.000  0.001  0.085  0.000  0.010  0.161  0.000  0.000  0.000  0.000  0.000  0.000  0.000  0.256
   27  0.000  0.000  0.000  0.000  0.162  0.005  0.000  0.090  0.000  0.000  0.000  0.000  0.000  0.000  0.000  0.000  0.257
tot    0.003  0.140  0.073  0.143  0.171  0.096  0.000  0.107  0.168  0.000  0.000  0.001  0.000  0.001  0.000  0.000  0.904
```

The filled states of r²SCAN, per eV and atom, summed from VASP's projections with a Gaussian of standard deviation 0.15 eV, and the two spectra in barns per eV and atom, are below. Rows with next to no filled states are left out.

| Binding energy (eV) | F s | F p | Na s | Na p | Na d | Na f | Pt s | Pt p | Pt d | Pt f | At 1.5 keV | At 6 keV |
| --- | --- | --- | --- | --- | --- | --- | --- | --- | --- | --- | --- | --- |
| -0.4 | 0.000 | 0.001 | 0.000 | 0.000 | 0.000 | 0.000 | 0.000 | 0.000 | 0.002 | 0.000 | 128 | 4.41 |
| -0.2 | 0.000 | 0.041 | 0.000 | 0.000 | 0.000 | 0.000 | 0.000 | 0.000 | 0.063 | 0.000 | 505 | 17.4 |
| 0.0 | 0.000 | 0.292 | 0.002 | 0.003 | 0.002 | 0.001 | 0.000 | 0.000 | 0.465 | 0.000 | 1140 | 39.3 |
| 0.2 | 0.000 | 0.519 | 0.005 | 0.006 | 0.004 | 0.001 | 0.000 | 0.000 | 0.869 | 0.000 | 1460 | 50.5 |
| 0.4 | 0.000 | 0.230 | 0.003 | 0.003 | 0.002 | 0.000 | 0.000 | 0.000 | 0.401 | 0.000 | 1070 | 36.9 |
| 0.6 | 0.000 | 0.023 | 0.000 | 0.000 | 0.000 | 0.000 | 0.000 | 0.000 | 0.041 | 0.000 | 441 | 15.3 |
| 0.8 | 0.000 | 0.000 | 0.000 | 0.000 | 0.000 | 0.000 | 0.000 | 0.000 | 0.001 | 0.000 | 103 | 3.55 |
| 1.8 | 0.000 | 0.016 | 0.000 | 0.000 | 0.000 | 0.000 | 0.000 | 0.000 | 0.000 | 0.000 | 22.5 | 0.148 |
| 2.0 | 0.000 | 0.283 | 0.000 | 0.001 | 0.002 | 0.001 | 0.000 | 0.000 | 0.001 | 0.000 | 70.9 | 0.471 |
| 2.2 | 0.000 | 1.072 | 0.001 | 0.004 | 0.007 | 0.003 | 0.000 | 0.000 | 0.002 | 0.002 | 139 | 0.951 |
| 2.4 | 0.000 | 1.289 | 0.002 | 0.008 | 0.010 | 0.005 | 0.000 | 0.000 | 0.003 | 0.006 | 194 | 1.42 |
| 2.6 | 0.000 | 1.418 | 0.003 | 0.016 | 0.014 | 0.006 | 0.000 | 0.001 | 0.006 | 0.018 | 228 | 1.85 |
| 2.8 | 0.000 | 1.641 | 0.007 | 0.022 | 0.015 | 0.006 | 0.000 | 0.003 | 0.009 | 0.027 | 234 | 2.09 |
| 3.0 | 0.001 | 1.241 | 0.013 | 0.016 | 0.010 | 0.004 | 0.000 | 0.003 | 0.008 | 0.023 | 192 | 1.85 |
| 3.2 | 0.001 | 0.582 | 0.011 | 0.006 | 0.004 | 0.001 | 0.000 | 0.001 | 0.004 | 0.012 | 120 | 1.3 |
| 3.4 | 0.000 | 0.127 | 0.003 | 0.001 | 0.001 | 0.000 | 0.000 | 0.001 | 0.001 | 0.003 | 73.9 | 1.31 |
| 3.6 | 0.001 | 0.165 | 0.001 | 0.001 | 0.001 | 0.001 | 0.000 | 0.013 | 0.002 | 0.002 | 98.3 | 2.86 |
| 3.8 | 0.004 | 0.707 | 0.002 | 0.006 | 0.005 | 0.002 | 0.000 | 0.059 | 0.008 | 0.007 | 168 | 5.31 |
| 4.0 | 0.006 | 0.936 | 0.004 | 0.009 | 0.008 | 0.003 | 0.000 | 0.078 | 0.011 | 0.008 | 194 | 6.18 |
| 4.2 | 0.003 | 0.468 | 0.002 | 0.005 | 0.004 | 0.001 | 0.000 | 0.039 | 0.005 | 0.003 | 142 | 4.54 |
| 4.4 | 0.000 | 0.071 | 0.000 | 0.001 | 0.001 | 0.000 | 0.000 | 0.006 | 0.001 | 0.000 | 96.1 | 3.14 |
| 4.6 | 0.000 | 0.024 | 0.000 | 0.000 | 0.000 | 0.000 | 0.000 | 0.000 | 0.018 | 0.000 | 174 | 5.87 |
| 4.8 | 0.000 | 0.148 | 0.001 | 0.002 | 0.001 | 0.000 | 0.002 | 0.000 | 0.121 | 0.000 | 431 | 14.6 |
| 5.0 | 0.001 | 0.407 | 0.004 | 0.007 | 0.003 | 0.001 | 0.006 | 0.001 | 0.322 | 0.000 | 746 | 25.2 |
| 5.2 | 0.002 | 0.538 | 0.007 | 0.009 | 0.005 | 0.001 | 0.007 | 0.001 | 0.417 | 0.000 | 841 | 28.6 |
| 5.4 | 0.004 | 0.336 | 0.005 | 0.005 | 0.003 | 0.001 | 0.022 | 0.001 | 0.200 | 0.000 | 630 | 21.8 |
| 5.6 | 0.010 | 0.321 | 0.003 | 0.003 | 0.002 | 0.001 | 0.071 | 0.000 | 0.038 | 0.000 | 370 | 13.4 |
| 5.8 | 0.008 | 0.241 | 0.002 | 0.002 | 0.002 | 0.001 | 0.056 | 0.000 | 0.021 | 0.000 | 315 | 11.4 |
| 6.0 | 0.007 | 0.202 | 0.001 | 0.002 | 0.001 | 0.000 | 0.010 | 0.000 | 0.124 | 0.000 | 508 | 17.3 |
| 6.2 | 0.019 | 0.513 | 0.003 | 0.005 | 0.003 | 0.001 | 0.000 | 0.000 | 0.389 | 0.000 | 710 | 23.6 |
| 6.4 | 0.013 | 0.342 | 0.002 | 0.004 | 0.002 | 0.001 | 0.000 | 0.000 | 0.259 | 0.000 | 599 | 19.9 |
| 6.6 | 0.002 | 0.048 | 0.000 | 0.001 | 0.000 | 0.000 | 0.000 | 0.000 | 0.037 | 0.000 | 285 | 9.44 |
| 6.8 | 0.000 | 0.001 | 0.000 | 0.000 | 0.000 | 0.000 | 0.000 | 0.000 | 0.001 | 0.000 | 75.6 | 2.5 |
| 20.2 | 0.000 | 0.000 | 0.000 | 0.005 | 0.000 | 0.000 | 0.000 | 0.000 | 0.000 | 0.000 | 81.1 | 0.645 |
| 20.4 | 0.007 | 0.000 | 0.000 | 0.214 | 0.000 | 0.000 | 0.000 | 0.000 | 0.000 | 0.000 | 322 | 2.53 |
| 20.6 | 0.046 | 0.001 | 0.000 | 1.740 | 0.000 | 0.000 | 0.000 | 0.001 | 0.001 | 0.000 | 715 | 5.54 |
| 20.8 | 0.063 | 0.002 | 0.000 | 3.095 | 0.000 | 0.000 | 0.000 | 0.001 | 0.001 | 0.000 | 890 | 6.78 |
| 21.0 | 0.019 | 0.001 | 0.000 | 1.268 | 0.000 | 0.000 | 0.000 | 0.000 | 0.000 | 0.000 | 622 | 4.67 |
| 21.2 | 0.001 | 0.000 | 0.000 | 0.110 | 0.000 | 0.000 | 0.000 | 0.000 | 0.000 | 0.000 | 244 | 1.8 |
| 21.4 | 0.000 | 0.000 | 0.000 | 0.002 | 0.000 | 0.000 | 0.000 | 0.000 | 0.000 | 0.000 | 53.5 | 0.39 |
| 22.4 | 0.004 | 0.000 | 0.000 | 0.000 | 0.000 | 0.000 | 0.000 | 0.000 | 0.000 | 0.000 | 160 | 3.51 |
| 22.6 | 0.135 | 0.000 | 0.000 | 0.004 | 0.001 | 0.000 | 0.000 | 0.003 | 0.000 | 0.001 | 635 | 13.9 |
| 22.8 | 0.950 | 0.002 | 0.001 | 0.028 | 0.003 | 0.001 | 0.000 | 0.017 | 0.005 | 0.008 | 1480 | 32.6 |
| 23.0 | 1.818 | 0.005 | 0.003 | 0.059 | 0.005 | 0.002 | 0.000 | 0.024 | 0.029 | 0.011 | 2120 | 46.6 |
| 23.2 | 1.342 | 0.005 | 0.002 | 0.045 | 0.003 | 0.002 | 0.004 | 0.009 | 0.039 | 0.004 | 1950 | 43.1 |
| 23.4 | 0.672 | 0.003 | 0.001 | 0.022 | 0.001 | 0.001 | 0.016 | 0.001 | 0.012 | 0.000 | 1280 | 28.3 |
| 23.6 | 0.339 | 0.002 | 0.001 | 0.010 | 0.000 | 0.000 | 0.013 | 0.000 | 0.001 | 0.000 | 645 | 14.4 |
| 23.8 | 0.059 | 0.000 | 0.000 | 0.002 | 0.000 | 0.000 | 0.002 | 0.000 | 0.000 | 0.000 | 246 | 5.5 |
| 24.0 | 0.002 | 0.000 | 0.000 | 0.000 | 0.000 | 0.000 | 0.000 | 0.000 | 0.000 | 0.000 | 62.8 | 1.41 |

The peaks at 1.5 keV are below. A peak's place in LAK is the energy that has the same share of the electrons above it.

| Phase | Binding energy (eV) | In LAK (eV) | Height (b/eV per atom) | Made of |
| --- | --- | --- | --- | --- |
| Na2PtF6 | 0.2 ± <0.1 | 0.2 | 1460 | Pt d 97% |
| Na2PtF6 | 2.7 ± 0.1 | 2.6 | 236 | F p 90% |
| Na2PtF6 | 4.0 ± 0.1 | 3.9 | 194 | F p 51%, Pt p 35%, Pt d 10% |
| Na2PtF6 | 5.2 ± 0.1 | 5.1 | 841 | Pt d 90% |
| Na2PtF6 | 6.2 ± 0.1 | 6.1 | 710 | Pt d 89% |
| Na2PtF6 | 20.8 ± <0.1 | 20.8 | 890 | Na p 93% |
| Na2PtF6 | 23.1 ± 0.5 | 23.6 | 2140 | F s 95% |

### PbSeF6, a competing phase

In r²SCAN, on a 6×4×3 mesh, the highest filled level is at -0.0875 eV. The settings and the last cycles are below, and then, as a sample of VASP's projections, those of the highest filled band at the first k-point. The atoms are 24 F, 4 Se, 4 Pb, in that order.

```
ENCUT = 500
ISMEAR = 0
SIGMA = 0.03
METAGGA = R2SCAN
LORBIT = 1
RWIGS = 0.85 1.2 1.45

       N       E                     dE             d eps       ncg     rms          rms(c)
DAV:   6    -0.423230583535E+03   -0.49626E-04   -0.32146E-04 11312   0.939E-02    0.233E-02
DAV:   7    -0.423230582487E+03    0.10475E-05   -0.41216E-05  4816   0.531E-02
   1 F= -.42323058E+03 E0= -.42323058E+03  d E =-.229638E-29

band   128 # energy   -0.33768467 # occ.  2.00000000
ion      s     py     pz     px    dxy    dyz    dz2    dxz  x2-y2  fy3x2   fxyz   fyz2    fz3   fxz2   fzx2    fx3    tot
    1  0.000  0.001  0.001  0.000  0.000  0.000  0.000  0.000  0.000  0.000  0.000  0.000  0.000  0.000  0.000  0.000  0.003
    2  0.000  0.001  0.001  0.000  0.000  0.000  0.000  0.000  0.000  0.000  0.000  0.000  0.000  0.000  0.000  0.000  0.003
    3  0.000  0.001  0.001  0.000  0.000  0.000  0.000  0.000  0.000  0.000  0.000  0.000  0.000  0.000  0.000  0.000  0.003
    4  0.000  0.001  0.001  0.000  0.000  0.000  0.000  0.000  0.000  0.000  0.000  0.000  0.000  0.000  0.000  0.000  0.003
    5  0.000  0.005  0.017  0.001  0.000  0.000  0.000  0.000  0.000  0.000  0.000  0.000  0.000  0.000  0.000  0.000  0.023
    6  0.000  0.005  0.017  0.001  0.000  0.000  0.000  0.000  0.000  0.000  0.000  0.000  0.000  0.000  0.000  0.000  0.023
    7  0.000  0.005  0.017  0.001  0.000  0.000  0.000  0.000  0.000  0.000  0.000  0.000  0.000  0.000  0.000  0.000  0.023
    8  0.000  0.005  0.017  0.001  0.000  0.000  0.000  0.000  0.000  0.000  0.000  0.000  0.000  0.000  0.000  0.000  0.023
    9  0.000  0.000  0.072  0.001  0.000  0.000  0.000  0.000  0.000  0.000  0.000  0.000  0.000  0.000  0.000  0.000  0.073
   10  0.000  0.000  0.072  0.001  0.000  0.000  0.000  0.000  0.000  0.000  0.000  0.000  0.000  0.000  0.000  0.000  0.073
   11  0.000  0.000  0.072  0.001  0.000  0.000  0.000  0.000  0.000  0.000  0.000  0.000  0.000  0.000  0.000  0.000  0.073
   12  0.000  0.000  0.072  0.001  0.000  0.000  0.000  0.000  0.000  0.000  0.000  0.000  0.000  0.000  0.000  0.000  0.073
   13  0.000  0.002  0.022  0.001  0.000  0.000  0.000  0.000  0.000  0.000  0.000  0.000  0.000  0.000  0.000  0.000  0.024
   14  0.000  0.002  0.022  0.001  0.000  0.000  0.000  0.000  0.000  0.000  0.000  0.000  0.000  0.000  0.000  0.000  0.024
   15  0.000  0.002  0.022  0.001  0.000  0.000  0.000  0.000  0.000  0.000  0.000  0.000  0.000  0.000  0.000  0.000  0.024
   16  0.000  0.002  0.022  0.001  0.000  0.000  0.000  0.000  0.000  0.000  0.000  0.000  0.000  0.000  0.000  0.000  0.024
   17  0.000  0.003  0.000  0.000  0.000  0.000  0.000  0.000  0.000  0.000  0.000  0.000  0.000  0.000  0.000  0.000  0.004
   18  0.000  0.003  0.000  0.000  0.000  0.000  0.000  0.000  0.000  0.000  0.000  0.000  0.000  0.000  0.000  0.000  0.004
   19  0.000  0.003  0.000  0.000  0.000  0.000  0.000  0.000  0.000  0.000  0.000  0.000  0.000  0.000  0.000  0.000  0.004
   20  0.000  0.003  0.000  0.000  0.000  0.000  0.000  0.000  0.000  0.000  0.000  0.000  0.000  0.000  0.000  0.000  0.004
   21  0.000  0.000  0.005  0.012  0.000  0.000  0.000  0.000  0.000  0.000  0.000  0.000  0.000  0.000  0.000  0.000  0.018
   22  0.000  0.000  0.005  0.012  0.000  0.000  0.000  0.000  0.000  0.000  0.000  0.000  0.000  0.000  0.000  0.000  0.018
   23  0.000  0.000  0.005  0.012  0.000  0.000  0.000  0.000  0.000  0.000  0.000  0.000  0.000  0.000  0.000  0.000  0.018
   24  0.000  0.000  0.005  0.012  0.000  0.000  0.000  0.000  0.000  0.000  0.000  0.000  0.000  0.000  0.000  0.000  0.018
   25  0.007  0.002  0.004  0.000  0.000  0.000  0.000  0.000  0.000  0.000  0.000  0.000  0.000  0.000  0.000  0.000  0.014
   26  0.007  0.002  0.004  0.000  0.000  0.000  0.000  0.000  0.000  0.000  0.000  0.000  0.000  0.000  0.000  0.000  0.014
   27  0.007  0.002  0.004  0.000  0.000  0.000  0.000  0.000  0.000  0.000  0.000  0.000  0.000  0.000  0.000  0.000  0.014
   28  0.007  0.002  0.004  0.000  0.000  0.000  0.000  0.000  0.000  0.000  0.000  0.000  0.000  0.000  0.000  0.000  0.014
   29  0.047  0.000  0.003  0.000  0.000  0.000  0.000  0.000  0.000  0.000  0.000  0.000  0.000  0.000  0.000  0.000  0.051
   30  0.047  0.000  0.003  0.000  0.000  0.000  0.000  0.000  0.000  0.000  0.000  0.000  0.000  0.000  0.000  0.000  0.051
   31  0.047  0.000  0.003  0.000  0.000  0.000  0.000  0.000  0.000  0.000  0.000  0.000  0.000  0.000  0.000  0.000  0.051
   32  0.047  0.000  0.003  0.000  0.000  0.000  0.000  0.000  0.000  0.000  0.000  0.000  0.000  0.000  0.000  0.000  0.051
tot    0.221  0.055  0.497  0.062  0.001  0.002  0.001  0.001  0.000  0.000  0.001  0.000  0.001  0.000  0.000  0.000  0.841
```

In LAK, on a 6×4×3 mesh, the highest filled level is at 0.0153 eV. The settings and the last cycles are below, and then, as a sample of VASP's projections, those of the highest filled band at the first k-point. The atoms are 24 F, 4 Se, 4 Pb, in that order.

```
ENCUT = 500
ISMEAR = 0
SIGMA = 0.03
METAGGA = LAK
LORBIT = 1
RWIGS = 0.85 1.2 1.45

       N       E                     dE             d eps       ncg     rms          rms(c)
DAV:   7     0.173935619623E+03   -0.55790E-04   -0.69762E-05  6720   0.651E-02    0.103E-02
DAV:   8     0.173935608949E+03   -0.10674E-04   -0.34818E-05  4816   0.547E-02
   1 F= 0.17393561E+03 E0= 0.17393561E+03  d E =-.308563-126

band   128 # energy   -0.24113925 # occ.  2.00000000
ion      s     py     pz     px    dxy    dyz    dz2    dxz  x2-y2  fy3x2   fxyz   fyz2    fz3   fxz2   fzx2    fx3    tot
    1  0.000  0.001  0.001  0.000  0.000  0.000  0.000  0.000  0.000  0.000  0.000  0.000  0.000  0.000  0.000  0.000  0.003
    2  0.000  0.001  0.001  0.000  0.000  0.000  0.000  0.000  0.000  0.000  0.000  0.000  0.000  0.000  0.000  0.000  0.003
    3  0.000  0.001  0.001  0.000  0.000  0.000  0.000  0.000  0.000  0.000  0.000  0.000  0.000  0.000  0.000  0.000  0.003
    4  0.000  0.001  0.001  0.000  0.000  0.000  0.000  0.000  0.000  0.000  0.000  0.000  0.000  0.000  0.000  0.000  0.003
    5  0.000  0.005  0.020  0.001  0.000  0.000  0.000  0.000  0.000  0.000  0.000  0.000  0.000  0.000  0.000  0.000  0.025
    6  0.000  0.005  0.020  0.001  0.000  0.000  0.000  0.000  0.000  0.000  0.000  0.000  0.000  0.000  0.000  0.000  0.025
    7  0.000  0.005  0.020  0.001  0.000  0.000  0.000  0.000  0.000  0.000  0.000  0.000  0.000  0.000  0.000  0.000  0.025
    8  0.000  0.005  0.020  0.001  0.000  0.000  0.000  0.000  0.000  0.000  0.000  0.000  0.000  0.000  0.000  0.000  0.025
    9  0.000  0.000  0.067  0.001  0.000  0.000  0.000  0.000  0.000  0.000  0.000  0.000  0.000  0.000  0.000  0.000  0.069
   10  0.000  0.000  0.067  0.001  0.000  0.000  0.000  0.000  0.000  0.000  0.000  0.000  0.000  0.000  0.000  0.000  0.069
   11  0.000  0.000  0.067  0.001  0.000  0.000  0.000  0.000  0.000  0.000  0.000  0.000  0.000  0.000  0.000  0.000  0.069
   12  0.000  0.000  0.067  0.001  0.000  0.000  0.000  0.000  0.000  0.000  0.000  0.000  0.000  0.000  0.000  0.000  0.069
   13  0.000  0.003  0.021  0.001  0.000  0.000  0.000  0.000  0.000  0.000  0.000  0.000  0.000  0.000  0.000  0.000  0.024
   14  0.000  0.003  0.021  0.001  0.000  0.000  0.000  0.000  0.000  0.000  0.000  0.000  0.000  0.000  0.000  0.000  0.024
   15  0.000  0.003  0.021  0.001  0.000  0.000  0.000  0.000  0.000  0.000  0.000  0.000  0.000  0.000  0.000  0.000  0.024
   16  0.000  0.003  0.021  0.001  0.000  0.000  0.000  0.000  0.000  0.000  0.000  0.000  0.000  0.000  0.000  0.000  0.024
   17  0.000  0.003  0.000  0.000  0.000  0.000  0.000  0.000  0.000  0.000  0.000  0.000  0.000  0.000  0.000  0.000  0.004
   18  0.000  0.003  0.000  0.000  0.000  0.000  0.000  0.000  0.000  0.000  0.000  0.000  0.000  0.000  0.000  0.000  0.004
   19  0.000  0.003  0.000  0.000  0.000  0.000  0.000  0.000  0.000  0.000  0.000  0.000  0.000  0.000  0.000  0.000  0.004
   20  0.000  0.003  0.000  0.000  0.000  0.000  0.000  0.000  0.000  0.000  0.000  0.000  0.000  0.000  0.000  0.000  0.004
   21  0.000  0.000  0.005  0.013  0.000  0.000  0.000  0.000  0.000  0.000  0.000  0.000  0.000  0.000  0.000  0.000  0.019
   22  0.000  0.000  0.005  0.013  0.000  0.000  0.000  0.000  0.000  0.000  0.000  0.000  0.000  0.000  0.000  0.000  0.019
   23  0.000  0.000  0.005  0.013  0.000  0.000  0.000  0.000  0.000  0.000  0.000  0.000  0.000  0.000  0.000  0.000  0.019
   24  0.000  0.000  0.005  0.013  0.000  0.000  0.000  0.000  0.000  0.000  0.000  0.000  0.000  0.000  0.000  0.000  0.019
   25  0.009  0.002  0.005  0.001  0.000  0.000  0.000  0.000  0.000  0.000  0.000  0.000  0.000  0.000  0.000  0.000  0.017
   26  0.009  0.002  0.005  0.001  0.000  0.000  0.000  0.000  0.000  0.000  0.000  0.000  0.000  0.000  0.000  0.000  0.017
   27  0.009  0.002  0.005  0.001  0.000  0.000  0.000  0.000  0.000  0.000  0.000  0.000  0.000  0.000  0.000  0.000  0.017
   28  0.009  0.002  0.005  0.001  0.000  0.000  0.000  0.000  0.000  0.000  0.000  0.000  0.000  0.000  0.000  0.000  0.017
   29  0.045  0.000  0.003  0.000  0.000  0.000  0.000  0.000  0.000  0.000  0.000  0.000  0.000  0.000  0.000  0.000  0.049
   30  0.045  0.000  0.003  0.000  0.000  0.000  0.000  0.000  0.000  0.000  0.000  0.000  0.000  0.000  0.000  0.000  0.049
   31  0.045  0.000  0.003  0.000  0.000  0.000  0.000  0.000  0.000  0.000  0.000  0.000  0.000  0.000  0.000  0.000  0.049
   32  0.045  0.000  0.003  0.000  0.000  0.000  0.000  0.000  0.000  0.000  0.000  0.000  0.000  0.000  0.000  0.000  0.049
tot    0.218  0.059  0.488  0.068  0.001  0.002  0.001  0.001  0.000  0.000  0.001  0.000  0.001  0.000  0.000  0.000  0.839
```

The filled states of r²SCAN, per eV and atom, summed from VASP's projections with a Gaussian of standard deviation 0.15 eV, and the two spectra in barns per eV and atom, are below. Rows with next to no filled states are left out.

| Binding energy (eV) | F s | F p | Se s | Se p | Se d | Se f | Pb s | Pb p | Pb d | At 1.5 keV | At 6 keV |
| --- | --- | --- | --- | --- | --- | --- | --- | --- | --- | --- | --- |
| -0.2 | 0.000 | 0.007 | 0.001 | 0.000 | 0.000 | 0.000 | 0.003 | 0.000 | 0.000 | 19.3 | 1.01 |
| 0.0 | 0.000 | 0.060 | 0.005 | 0.004 | 0.001 | 0.000 | 0.021 | 0.002 | 0.000 | 54.4 | 2.81 |
| 0.2 | 0.001 | 0.167 | 0.014 | 0.010 | 0.002 | 0.000 | 0.058 | 0.004 | 0.000 | 104 | 5.25 |
| 0.4 | 0.001 | 0.246 | 0.024 | 0.016 | 0.004 | 0.000 | 0.072 | 0.006 | 0.001 | 147 | 7.16 |
| 0.6 | 0.002 | 0.319 | 0.039 | 0.026 | 0.005 | 0.000 | 0.063 | 0.006 | 0.001 | 163 | 7.57 |
| 0.8 | 0.002 | 0.268 | 0.032 | 0.022 | 0.004 | 0.000 | 0.043 | 0.005 | 0.001 | 141 | 6.33 |
| 1.0 | 0.001 | 0.170 | 0.016 | 0.011 | 0.002 | 0.000 | 0.028 | 0.003 | 0.000 | 98.6 | 4.26 |
| 1.2 | 0.001 | 0.116 | 0.006 | 0.003 | 0.001 | 0.000 | 0.016 | 0.002 | 0.000 | 66.8 | 2.47 |
| 1.4 | 0.000 | 0.190 | 0.002 | 0.001 | 0.000 | 0.000 | 0.007 | 0.001 | 0.001 | 68.3 | 1.57 |
| 1.6 | 0.000 | 0.540 | 0.001 | 0.001 | 0.000 | 0.000 | 0.004 | 0.002 | 0.002 | 106 | 1.6 |
| 1.8 | 0.001 | 0.945 | 0.001 | 0.001 | 0.001 | 0.001 | 0.007 | 0.005 | 0.004 | 162 | 2.2 |
| 2.0 | 0.001 | 1.249 | 0.001 | 0.002 | 0.002 | 0.002 | 0.008 | 0.007 | 0.006 | 209 | 2.8 |
| 2.2 | 0.001 | 1.401 | 0.001 | 0.002 | 0.003 | 0.004 | 0.007 | 0.009 | 0.006 | 228 | 3.03 |
| 2.4 | 0.001 | 1.230 | 0.001 | 0.002 | 0.003 | 0.005 | 0.005 | 0.009 | 0.006 | 216 | 2.9 |
| 2.6 | 0.001 | 1.023 | 0.001 | 0.002 | 0.003 | 0.005 | 0.004 | 0.009 | 0.005 | 186 | 2.59 |
| 2.8 | 0.001 | 0.799 | 0.001 | 0.002 | 0.004 | 0.005 | 0.004 | 0.009 | 0.004 | 152 | 2.26 |
| 3.0 | 0.001 | 0.567 | 0.001 | 0.002 | 0.006 | 0.004 | 0.003 | 0.009 | 0.003 | 126 | 2.02 |
| 3.2 | 0.002 | 0.543 | 0.001 | 0.003 | 0.010 | 0.003 | 0.003 | 0.010 | 0.003 | 115 | 1.93 |
| 3.4 | 0.002 | 0.568 | 0.001 | 0.003 | 0.016 | 0.003 | 0.005 | 0.008 | 0.003 | 116 | 1.94 |
| 3.6 | 0.002 | 0.644 | 0.001 | 0.003 | 0.022 | 0.002 | 0.005 | 0.008 | 0.003 | 121 | 1.95 |
| 3.8 | 0.002 | 0.620 | 0.000 | 0.005 | 0.019 | 0.003 | 0.004 | 0.009 | 0.002 | 124 | 1.93 |
| 4.0 | 0.001 | 0.688 | 0.001 | 0.008 | 0.016 | 0.004 | 0.005 | 0.008 | 0.002 | 124 | 1.84 |
| 4.2 | 0.001 | 0.713 | 0.001 | 0.010 | 0.015 | 0.005 | 0.004 | 0.007 | 0.001 | 107 | 1.54 |
| 4.4 | 0.001 | 0.315 | 0.000 | 0.004 | 0.007 | 0.002 | 0.002 | 0.003 | 0.001 | 67.7 | 1.03 |
| 4.6 | 0.000 | 0.041 | 0.000 | 0.001 | 0.001 | 0.000 | 0.002 | 0.000 | 0.000 | 34.4 | 0.858 |
| 4.8 | 0.001 | 0.012 | 0.000 | 0.001 | 0.000 | 0.000 | 0.013 | 0.000 | 0.000 | 31.5 | 1.56 |
| 5.0 | 0.004 | 0.038 | 0.001 | 0.004 | 0.000 | 0.000 | 0.041 | 0.000 | 0.000 | 53.1 | 2.98 |
| 5.2 | 0.005 | 0.065 | 0.001 | 0.010 | 0.001 | 0.000 | 0.060 | 0.001 | 0.000 | 81.2 | 4.46 |
| 5.4 | 0.006 | 0.099 | 0.001 | 0.018 | 0.001 | 0.000 | 0.072 | 0.001 | 0.000 | 103 | 5.43 |
| 5.6 | 0.007 | 0.120 | 0.001 | 0.023 | 0.002 | 0.000 | 0.077 | 0.001 | 0.001 | 107 | 5.42 |
| 5.8 | 0.004 | 0.087 | 0.001 | 0.018 | 0.001 | 0.000 | 0.051 | 0.001 | 0.000 | 101 | 4.51 |
| 6.0 | 0.003 | 0.078 | 0.002 | 0.023 | 0.002 | 0.000 | 0.018 | 0.000 | 0.000 | 127 | 4.17 |
| 6.2 | 0.012 | 0.306 | 0.007 | 0.106 | 0.006 | 0.001 | 0.010 | 0.001 | 0.001 | 210 | 5.55 |
| 6.4 | 0.023 | 0.543 | 0.008 | 0.191 | 0.008 | 0.001 | 0.015 | 0.003 | 0.002 | 285 | 7.3 |
| 6.6 | 0.019 | 0.439 | 0.004 | 0.152 | 0.005 | 0.001 | 0.028 | 0.003 | 0.002 | 279 | 7.64 |
| 6.8 | 0.010 | 0.262 | 0.002 | 0.085 | 0.003 | 0.001 | 0.051 | 0.001 | 0.001 | 213 | 6.69 |
| 7.0 | 0.005 | 0.156 | 0.001 | 0.047 | 0.002 | 0.000 | 0.053 | 0.001 | 0.000 | 140 | 5.08 |
| 7.2 | 0.002 | 0.081 | 0.000 | 0.023 | 0.001 | 0.000 | 0.031 | 0.000 | 0.000 | 78.5 | 3.14 |
| 7.4 | 0.001 | 0.021 | 0.000 | 0.006 | 0.000 | 0.000 | 0.009 | 0.000 | 0.000 | 34.2 | 1.43 |
| 7.6 | 0.000 | 0.002 | 0.000 | 0.001 | 0.000 | 0.000 | 0.001 | 0.000 | 0.000 | 10.3 | 0.436 |
| 12.0 | 0.000 | 0.000 | 0.001 | 0.000 | 0.000 | 0.000 | 0.000 | 0.000 | 0.000 | 38.6 | 1.88 |
| 12.2 | 0.008 | 0.010 | 0.029 | 0.000 | 0.000 | 0.000 | 0.000 | 0.000 | 0.001 | 145 | 7.03 |
| 12.4 | 0.053 | 0.068 | 0.198 | 0.000 | 0.000 | 0.000 | 0.000 | 0.000 | 0.004 | 302 | 14.7 |
| 12.6 | 0.079 | 0.103 | 0.297 | 0.000 | 0.000 | 0.000 | 0.001 | 0.000 | 0.006 | 353 | 17.2 |
| 12.8 | 0.026 | 0.033 | 0.096 | 0.000 | 0.000 | 0.000 | 0.000 | 0.000 | 0.002 | 229 | 11.2 |
| 13.0 | 0.002 | 0.002 | 0.006 | 0.000 | 0.000 | 0.000 | 0.000 | 0.000 | 0.000 | 83 | 4.04 |
| 14.0 | 0.000 | 0.000 | 0.000 | 0.000 | 0.000 | 0.000 | 0.000 | 0.000 | 0.002 | 374 | 14.9 |
| 14.2 | 0.001 | 0.000 | 0.000 | 0.000 | 0.000 | 0.000 | 0.000 | 0.000 | 0.087 | 1760 | 70 |
| 14.4 | 0.005 | 0.002 | 0.001 | 0.000 | 0.000 | 0.000 | 0.000 | 0.000 | 0.990 | 4700 | 187 |
| 14.6 | 0.007 | 0.006 | 0.003 | 0.000 | 0.000 | 0.000 | 0.000 | 0.000 | 2.903 | 7050 | 280 |
| 14.8 | 0.002 | 0.004 | 0.002 | 0.000 | 0.000 | 0.000 | 0.000 | 0.000 | 1.821 | 5880 | 234 |
| 15.0 | 0.000 | 0.001 | 0.000 | 0.000 | 0.000 | 0.000 | 0.000 | 0.000 | 0.216 | 2710 | 108 |
| 15.2 | 0.000 | 0.000 | 0.000 | 0.000 | 0.000 | 0.000 | 0.000 | 0.000 | 0.005 | 687 | 27.3 |
| 21.4 | 0.005 | 0.000 | 0.000 | 0.000 | 0.000 | 0.000 | 0.000 | 0.000 | 0.000 | 75.1 | 1.65 |
| 21.6 | 0.088 | 0.000 | 0.000 | 0.000 | 0.000 | 0.000 | 0.000 | 0.000 | 0.001 | 237 | 5.21 |
| 21.8 | 0.361 | 0.000 | 0.000 | 0.000 | 0.000 | 0.000 | 0.001 | 0.001 | 0.005 | 431 | 9.5 |
| 22.0 | 0.409 | 0.000 | 0.000 | 0.000 | 0.000 | 0.000 | 0.002 | 0.002 | 0.005 | 468 | 10.3 |
| 22.2 | 0.143 | 0.000 | 0.000 | 0.000 | 0.000 | 0.000 | 0.001 | 0.001 | 0.001 | 359 | 7.85 |
| 22.4 | 0.084 | 0.000 | 0.000 | 0.000 | 0.001 | 0.000 | 0.000 | 0.000 | 0.000 | 379 | 8.17 |
| 22.6 | 0.442 | 0.001 | 0.000 | 0.001 | 0.006 | 0.000 | 0.000 | 0.000 | 0.001 | 642 | 13.7 |
| 22.8 | 0.641 | 0.002 | 0.001 | 0.004 | 0.008 | 0.001 | 0.000 | 0.000 | 0.001 | 966 | 20.7 |
| 23.0 | 0.829 | 0.004 | 0.005 | 0.016 | 0.005 | 0.003 | 0.000 | 0.000 | 0.001 | 1190 | 25.5 |
| 23.2 | 0.864 | 0.005 | 0.003 | 0.023 | 0.004 | 0.003 | 0.000 | 0.000 | 0.000 | 1200 | 25.9 |
| 23.4 | 0.649 | 0.005 | 0.006 | 0.016 | 0.005 | 0.003 | 0.000 | 0.000 | 0.000 | 1000 | 21.6 |
| 23.6 | 0.467 | 0.004 | 0.006 | 0.011 | 0.005 | 0.002 | 0.000 | 0.000 | 0.000 | 658 | 14.3 |
| 23.8 | 0.087 | 0.001 | 0.001 | 0.002 | 0.001 | 0.000 | 0.000 | 0.000 | 0.000 | 302 | 6.56 |
| 24.0 | 0.003 | 0.000 | 0.000 | 0.000 | 0.000 | 0.000 | 0.000 | 0.000 | 0.000 | 85.1 | 1.85 |
| 24.8 | 0.001 | 0.000 | 0.000 | 0.000 | 0.000 | 0.000 | 0.000 | 0.000 | 0.000 | 54.4 | 1.35 |
| 25.0 | 0.042 | 0.001 | 0.005 | 0.001 | 0.000 | 0.000 | 0.000 | 0.000 | 0.000 | 205 | 5.07 |
| 25.2 | 0.311 | 0.008 | 0.037 | 0.010 | 0.001 | 0.001 | 0.000 | 0.000 | 0.000 | 419 | 10.4 |
| 25.4 | 0.424 | 0.011 | 0.051 | 0.014 | 0.002 | 0.002 | 0.000 | 0.000 | 0.000 | 468 | 11.6 |
| 25.6 | 0.106 | 0.003 | 0.013 | 0.003 | 0.000 | 0.000 | 0.000 | 0.000 | 0.000 | 285 | 7.07 |
| 25.8 | 0.005 | 0.000 | 0.001 | 0.000 | 0.000 | 0.000 | 0.000 | 0.000 | 0.000 | 94.7 | 2.35 |

The peaks at 1.5 keV are below. A peak's place in LAK is the energy that has the same share of the electrons above it.

| Phase | Binding energy (eV) | In LAK (eV) | Height (b/eV per atom) | Made of |
| --- | --- | --- | --- | --- |
| PbSeF6 | 0.6 ± <0.1 | 0.6 | 163 | Pb s 30%, Se s 25%, F p 24%, Se p 15% |
| PbSeF6 | 2.2 ± 0.1 | 2.3 | 228 | F p 83% |
| PbSeF6 | 6.5 ± 0.1 | 6.6 | 293 | Se p 57%, F p 21% |
| PbSeF6 | 12.6 ± <0.1 | 12.6 | 353 | Se s 71%, F s 22% |
| PbSeF6 | 14.6 ± 0.1 | 14.7 | 7050 | Pb d 100% |
| PbSeF6 | 21.9 ± 0.7 | 22.6 | 478 | F s 97% |
| PbSeF6 | 23.1 ± 0.7 | 23.8 | 1220 | F s 98% |
| PbSeF6 | 25.3 ± 0.6 | 25.9 | 478 | F s 88% |

### SeF6, a competing phase

In r²SCAN, on a 6×4×3 mesh, the highest filled level is at -3.2331 eV. The settings and the last cycles are below, and then, as a sample of VASP's projections, those of the highest filled band at the first k-point. The atoms are 24 F, 4 Se, in that order.

```
ENCUT = 500
ISMEAR = 0
SIGMA = 0.03
METAGGA = R2SCAN
LORBIT = 1
RWIGS = 0.85 1.2

       N       E                     dE             d eps       ncg     rms          rms(c)
DAV:   6    -0.181194174280E+03   -0.81059E-04   -0.61323E-05  4720   0.391E-02    0.100E-02
DAV:   7    -0.181194194987E+03   -0.20708E-04   -0.16936E-05  3648   0.330E-02
   1 F= -.18119419E+03 E0= -.18119419E+03  d E =-.124931E-13

band    96 # energy   -3.23314782 # occ.  2.00000000
ion      s     py     pz     px    dxy    dyz    dz2    dxz  x2-y2    tot
    1  0.000  0.017  0.000  0.027  0.000  0.000  0.000  0.000  0.000  0.044
    2  0.000  0.017  0.000  0.027  0.000  0.000  0.000  0.000  0.000  0.044
    3  0.000  0.017  0.000  0.027  0.000  0.000  0.000  0.000  0.000  0.044
    4  0.000  0.017  0.000  0.027  0.000  0.000  0.000  0.000  0.000  0.044
    5  0.000  0.019  0.000  0.000  0.000  0.000  0.000  0.000  0.000  0.019
    6  0.000  0.019  0.000  0.000  0.000  0.000  0.000  0.000  0.000  0.019
    7  0.000  0.019  0.000  0.000  0.000  0.000  0.000  0.000  0.000  0.019
    8  0.000  0.019  0.000  0.000  0.000  0.000  0.000  0.000  0.000  0.019
    9  0.000  0.017  0.000  0.000  0.000  0.000  0.000  0.000  0.000  0.017
   10  0.000  0.017  0.000  0.000  0.000  0.000  0.000  0.000  0.000  0.017
   11  0.000  0.017  0.000  0.000  0.000  0.000  0.000  0.000  0.000  0.017
   12  0.000  0.017  0.000  0.000  0.000  0.000  0.000  0.000  0.000  0.017
   13  0.000  0.018  0.000  0.024  0.000  0.000  0.000  0.000  0.000  0.043
   14  0.000  0.018  0.000  0.024  0.000  0.000  0.000  0.000  0.000  0.043
   15  0.000  0.018  0.000  0.024  0.000  0.000  0.000  0.000  0.000  0.043
   16  0.000  0.018  0.000  0.024  0.000  0.000  0.000  0.000  0.000  0.043
   17  0.000  0.018  0.000  0.024  0.000  0.000  0.000  0.000  0.000  0.043
   18  0.000  0.018  0.000  0.024  0.000  0.000  0.000  0.000  0.000  0.043
   19  0.000  0.018  0.000  0.024  0.000  0.000  0.000  0.000  0.000  0.043
   20  0.000  0.018  0.000  0.024  0.000  0.000  0.000  0.000  0.000  0.043
   21  0.000  0.017  0.000  0.027  0.000  0.000  0.000  0.000  0.000  0.044
   22  0.000  0.017  0.000  0.027  0.000  0.000  0.000  0.000  0.000  0.044
   23  0.000  0.017  0.000  0.027  0.000  0.000  0.000  0.000  0.000  0.044
   24  0.000  0.017  0.000  0.027  0.000  0.000  0.000  0.000  0.000  0.044
   25  0.000  0.000  0.000  0.000  0.000  0.000  0.000  0.000  0.000  0.000
   26  0.000  0.000  0.000  0.000  0.000  0.000  0.000  0.000  0.000  0.000
   27  0.000  0.000  0.000  0.000  0.000  0.000  0.000  0.000  0.000  0.000
   28  0.000  0.000  0.000  0.000  0.000  0.000  0.000  0.000  0.000  0.000
tot    0.000  0.427  0.003  0.412  0.000  0.000  0.000  0.000  0.000  0.842
```

In LAK, on a 6×4×3 mesh, the highest filled level is at -3.2505 eV. The settings and the last cycles are below, and then, as a sample of VASP's projections, those of the highest filled band at the first k-point. The atoms are 24 F, 4 Se, in that order.

```
ENCUT = 500
ISMEAR = 0
SIGMA = 0.03
METAGGA = LAK
LORBIT = 1
RWIGS = 0.85 1.2

       N       E                     dE             d eps       ncg     rms          rms(c)
DAV:   6    -0.232876977168E+02   -0.38229E-04   -0.30493E-04  8040   0.993E-02    0.181E-02
DAV:   7    -0.232876988849E+02   -0.11681E-05   -0.26235E-05  4232   0.324E-02
   1 F= -.23287699E+02 E0= -.23287699E+02  d E =-.168926E-23

band    96 # energy   -3.25052737 # occ.  2.00000000
ion      s     py     pz     px    dxy    dyz    dz2    dxz  x2-y2    tot
    1  0.000  0.017  0.000  0.027  0.000  0.000  0.000  0.000  0.000  0.044
    2  0.000  0.017  0.000  0.027  0.000  0.000  0.000  0.000  0.000  0.044
    3  0.000  0.017  0.000  0.027  0.000  0.000  0.000  0.000  0.000  0.044
    4  0.000  0.017  0.000  0.027  0.000  0.000  0.000  0.000  0.000  0.044
    5  0.000  0.019  0.000  0.000  0.000  0.000  0.000  0.000  0.000  0.019
    6  0.000  0.019  0.000  0.000  0.000  0.000  0.000  0.000  0.000  0.019
    7  0.000  0.019  0.000  0.000  0.000  0.000  0.000  0.000  0.000  0.019
    8  0.000  0.019  0.000  0.000  0.000  0.000  0.000  0.000  0.000  0.019
    9  0.000  0.017  0.000  0.000  0.000  0.000  0.000  0.000  0.000  0.017
   10  0.000  0.017  0.000  0.000  0.000  0.000  0.000  0.000  0.000  0.017
   11  0.000  0.017  0.000  0.000  0.000  0.000  0.000  0.000  0.000  0.017
   12  0.000  0.017  0.000  0.000  0.000  0.000  0.000  0.000  0.000  0.017
   13  0.000  0.018  0.000  0.024  0.000  0.000  0.000  0.000  0.000  0.043
   14  0.000  0.018  0.000  0.024  0.000  0.000  0.000  0.000  0.000  0.043
   15  0.000  0.018  0.000  0.024  0.000  0.000  0.000  0.000  0.000  0.043
   16  0.000  0.018  0.000  0.024  0.000  0.000  0.000  0.000  0.000  0.043
   17  0.000  0.018  0.000  0.024  0.000  0.000  0.000  0.000  0.000  0.043
   18  0.000  0.018  0.000  0.024  0.000  0.000  0.000  0.000  0.000  0.043
   19  0.000  0.018  0.000  0.024  0.000  0.000  0.000  0.000  0.000  0.043
   20  0.000  0.018  0.000  0.024  0.000  0.000  0.000  0.000  0.000  0.043
   21  0.000  0.017  0.000  0.027  0.000  0.000  0.000  0.000  0.000  0.044
   22  0.000  0.017  0.000  0.027  0.000  0.000  0.000  0.000  0.000  0.044
   23  0.000  0.017  0.000  0.027  0.000  0.000  0.000  0.000  0.000  0.044
   24  0.000  0.017  0.000  0.027  0.000  0.000  0.000  0.000  0.000  0.044
   25  0.000  0.000  0.000  0.000  0.000  0.000  0.000  0.000  0.000  0.000
   26  0.000  0.000  0.000  0.000  0.000  0.000  0.000  0.000  0.000  0.000
   27  0.000  0.000  0.000  0.000  0.000  0.000  0.000  0.000  0.000  0.000
   28  0.000  0.000  0.000  0.000  0.000  0.000  0.000  0.000  0.000  0.000
tot    0.000  0.427  0.003  0.411  0.000  0.000  0.000  0.000  0.000  0.842
```

The filled states of r²SCAN, per eV and atom, summed from VASP's projections with a Gaussian of standard deviation 0.15 eV, and the two spectra in barns per eV and atom, are below. Rows with next to no filled states are left out.

| Binding energy (eV) | F s | F p | F d | Se s | Se p | Se d | At 1.5 keV | At 6 keV |
| --- | --- | --- | --- | --- | --- | --- | --- | --- |
| -0.4 | 0.000 | 0.005 | 0.000 | 0.000 | 0.000 | 0.000 | 16.4 | 0.0889 |
| -0.2 | 0.000 | 0.154 | 0.000 | 0.000 | 0.000 | 0.000 | 61.9 | 0.335 |
| 0.0 | 0.000 | 1.057 | 0.000 | 0.000 | 0.000 | 0.000 | 132 | 0.714 |
| 0.2 | 0.000 | 1.643 | 0.000 | 0.000 | 0.000 | 0.000 | 164 | 0.89 |
| 0.4 | 0.000 | 0.671 | 0.000 | 0.000 | 0.000 | 0.000 | 143 | 0.784 |
| 0.6 | 0.000 | 0.549 | 0.000 | 0.000 | 0.001 | 0.000 | 150 | 0.841 |
| 0.8 | 0.000 | 1.665 | 0.000 | 0.000 | 0.002 | 0.002 | 209 | 1.19 |
| 1.0 | 0.001 | 1.959 | 0.000 | 0.000 | 0.003 | 0.004 | 240 | 1.38 |
| 1.2 | 0.001 | 1.394 | 0.000 | 0.000 | 0.003 | 0.005 | 203 | 1.19 |
| 1.4 | 0.002 | 0.818 | 0.000 | 0.000 | 0.002 | 0.005 | 134 | 0.81 |
| 1.6 | 0.001 | 0.325 | 0.000 | 0.000 | 0.001 | 0.003 | 78.3 | 0.493 |
| 1.8 | 0.001 | 0.158 | 0.000 | 0.000 | 0.000 | 0.011 | 69.5 | 0.464 |
| 2.0 | 0.007 | 0.679 | 0.001 | 0.000 | 0.000 | 0.067 | 107 | 0.73 |
| 2.2 | 0.010 | 1.138 | 0.001 | 0.000 | 0.001 | 0.108 | 143 | 0.965 |
| 2.4 | 0.005 | 0.899 | 0.001 | 0.000 | 0.001 | 0.072 | 147 | 0.957 |
| 2.6 | 0.003 | 0.830 | 0.001 | 0.000 | 0.001 | 0.055 | 135 | 0.844 |
| 2.8 | 0.002 | 0.932 | 0.001 | 0.000 | 0.001 | 0.058 | 115 | 0.696 |
| 3.0 | 0.001 | 0.490 | 0.001 | 0.000 | 0.000 | 0.029 | 74.9 | 0.448 |
| 3.2 | 0.000 | 0.082 | 0.000 | 0.000 | 0.000 | 0.005 | 32.1 | 0.191 |
| 3.4 | 0.000 | 0.004 | 0.000 | 0.000 | 0.000 | 0.000 | 8.42 | 0.0497 |
| 5.0 | 0.000 | 0.003 | 0.000 | 0.000 | 0.001 | 0.000 | 56.3 | 1.19 |
| 5.2 | 0.011 | 0.100 | 0.001 | 0.000 | 0.042 | 0.000 | 212 | 4.46 |
| 5.4 | 0.071 | 0.667 | 0.006 | 0.000 | 0.277 | 0.000 | 451 | 9.52 |
| 5.6 | 0.114 | 1.076 | 0.010 | 0.000 | 0.446 | 0.000 | 549 | 11.6 |
| 5.8 | 0.047 | 0.443 | 0.004 | 0.000 | 0.183 | 0.000 | 381 | 8.03 |
| 6.0 | 0.004 | 0.042 | 0.000 | 0.000 | 0.017 | 0.000 | 150 | 3.17 |
| 6.2 | 0.000 | 0.001 | 0.000 | 0.000 | 0.000 | 0.000 | 33.6 | 0.709 |
| 10.0 | 0.000 | 0.000 | 0.000 | 0.000 | 0.000 | 0.000 | 35.3 | 1.51 |
| 10.2 | 0.010 | 0.011 | 0.000 | 0.018 | 0.000 | 0.000 | 143 | 6.12 |
| 10.4 | 0.089 | 0.099 | 0.003 | 0.160 | 0.000 | 0.000 | 318 | 13.7 |
| 10.6 | 0.152 | 0.172 | 0.006 | 0.278 | 0.000 | 0.000 | 393 | 16.9 |
| 10.8 | 0.056 | 0.065 | 0.002 | 0.104 | 0.000 | 0.000 | 270 | 11.6 |
| 11.0 | 0.005 | 0.006 | 0.000 | 0.010 | 0.000 | 0.000 | 104 | 4.49 |
| 21.0 | 0.002 | 0.000 | 0.000 | 0.000 | 0.000 | 0.000 | 112 | 2.38 |
| 21.2 | 0.084 | 0.001 | 0.000 | 0.000 | 0.000 | 0.004 | 448 | 9.52 |
| 21.4 | 0.765 | 0.008 | 0.000 | 0.000 | 0.000 | 0.038 | 969 | 20.6 |
| 21.6 | 1.200 | 0.013 | 0.000 | 0.000 | 0.000 | 0.060 | 1140 | 24.1 |
| 21.8 | 0.326 | 0.004 | 0.000 | 0.000 | 0.000 | 0.016 | 754 | 16 |
| 22.0 | 0.021 | 0.000 | 0.000 | 0.000 | 0.001 | 0.001 | 470 | 10 |
| 22.2 | 0.206 | 0.005 | 0.000 | 0.000 | 0.019 | 0.000 | 835 | 17.9 |
| 22.4 | 1.270 | 0.031 | 0.000 | 0.000 | 0.115 | 0.000 | 1530 | 33 |
| 22.6 | 1.498 | 0.036 | 0.000 | 0.000 | 0.136 | 0.000 | 1630 | 35 |
| 22.8 | 0.346 | 0.008 | 0.000 | 0.000 | 0.031 | 0.000 | 951 | 20.4 |
| 23.0 | 0.016 | 0.000 | 0.000 | 0.000 | 0.001 | 0.000 | 306 | 6.58 |
| 24.4 | 0.010 | 0.001 | 0.000 | 0.003 | 0.000 | 0.000 | 139 | 4.13 |
| 24.6 | 0.157 | 0.010 | 0.001 | 0.052 | 0.000 | 0.000 | 373 | 11 |
| 24.8 | 0.453 | 0.028 | 0.002 | 0.150 | 0.000 | 0.000 | 544 | 16.1 |
| 25.0 | 0.239 | 0.015 | 0.001 | 0.079 | 0.000 | 0.000 | 433 | 12.8 |
| 25.2 | 0.023 | 0.001 | 0.000 | 0.008 | 0.000 | 0.000 | 188 | 5.57 |
| 25.4 | 0.000 | 0.000 | 0.000 | 0.000 | 0.000 | 0.000 | 44.6 | 1.32 |

The peaks at 1.5 keV are below. A peak's place in LAK is the energy that has the same share of the electrons above it.

| Phase | Binding energy (eV) | In LAK (eV) | Height (b/eV per atom) | Made of |
| --- | --- | --- | --- | --- |
| SeF6 | 1.0 ± <0.1 | 1.0 | 240 | F p 98% |
| SeF6 | 2.3 ± <0.1 | 2.3 | 149 | F p 93% |
| SeF6 | 5.6 ± <0.1 | 5.6 | 549 | Se p 61%, F s 21%, F p 19% |
| SeF6 | 10.6 ± <0.1 | 10.6 | 393 | Se s 59%, F s 37% |
| SeF6 | 21.6 ± 0.6 | 22.2 | 1140 | F s 100% |
| SeF6 | 22.5 ± 0.6 | 23.1 | 1700 | F s 93% |
| SeF6 | 24.8 ± 0.5 | 25.3 | 544 | F s 77%, Se s 22% |

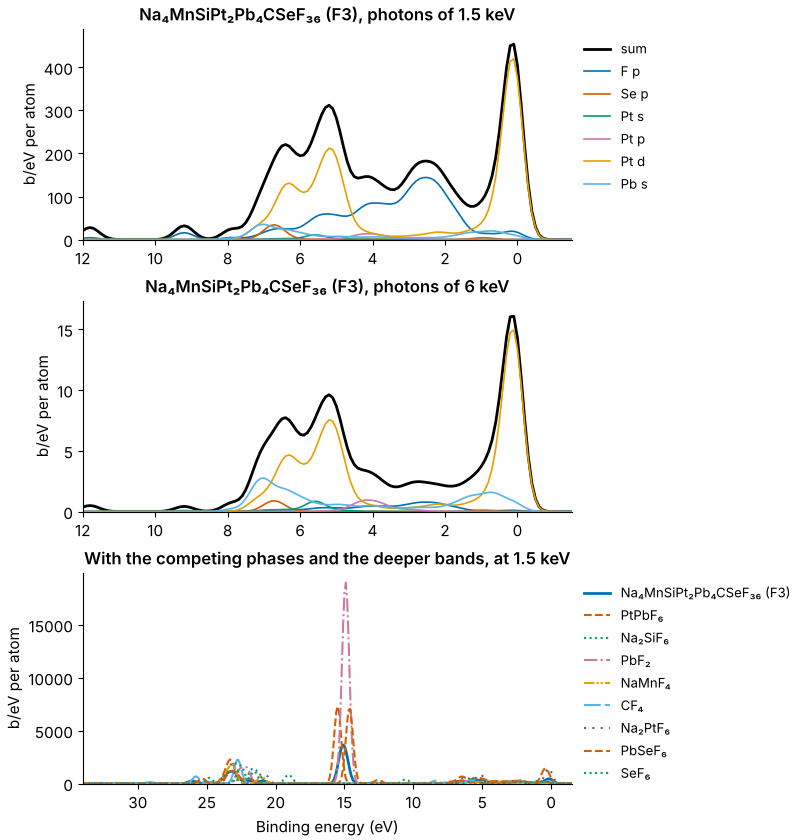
The valence photoemission of Na4MnSiPt2Pb4CSeF36 (F3) in r²SCAN+U without spin–orbit coupling, by orbital at two photon energies, and beside its competing phases. Each crystal's energies are counted from its own valence top, or Fermi level if it has no gap, and lines are drawn 0.6 eV wide. The first two panels are scaled to the upper band, so a deeper peak may run off them.

### Wall times

Each is the whole time from the start to the converged result. Like runs can differ several times over from one machine to another.

```
VASP, r²SCAN+U, valence states, Na4MnSiPt2Pb4CSeF36 (F3-1), 50 atoms, 500 eV, 4×3×3 k-points: 64.4 min on 16 virtual CPU cores (AMD EPYC)
VASP, LAK+U, valence states, Na4MnSiPt2Pb4CSeF36 (F3-1), 50 atoms, 500 eV, 4×3×3 k-points: 155.5 min on 16 virtual CPU cores (AMD EPYC)
VASP, r²SCAN, valence states, PtPbF6, 8 atoms, 500 eV, 6×6×6 k-points: 0.60 min on 16 virtual CPU cores (Intel(R) Xeon(R) Processor)
VASP, LAK, valence states, PtPbF6, 8 atoms, 500 eV, 6×6×6 k-points: 0.67 min on 16 virtual CPU cores (AMD EPYC)
VASP, r²SCAN, valence states, PbF2, 12 atoms, 500 eV, 7×4×4 k-points: 1.1 min on 16 virtual CPU cores (AMD EPYC)
VASP, LAK, valence states, PbF2, 12 atoms, 500 eV, 7×4×4 k-points: 2.5 min on 16 virtual CPU cores (Intel(R) Xeon(R) Processor)
VASP, r²SCAN+U, valence states, NaMnF4, 12 atoms, 500 eV, 6×5×5 k-points: 4.4 min on 16 virtual CPU cores (AMD EPYC)
VASP, LAK+U, valence states, NaMnF4, 12 atoms, 500 eV, 6×5×5 k-points: 4.6 min on 16 virtual CPU cores (AMD EPYC)
VASP, r²SCAN, valence states, CF4, 10 atoms, 500 eV, 8×7×4 k-points: 1.2 min on 16 virtual CPU cores (AMD EPYC)
VASP, LAK, valence states, CF4, 10 atoms, 500 eV, 8×7×4 k-points: 1.1 min on 16 virtual CPU cores (Intel(R) Xeon(R) Processor)
VASP, r²SCAN, valence states, Na2PtF6, 27 atoms, 500 eV, 6×4×4 k-points: 8.7 min on 16 virtual CPU cores (Intel(R) Xeon(R) Processor)
VASP, LAK, valence states, Na2PtF6, 27 atoms, 500 eV, 6×4×4 k-points: 5.4 min on 16 virtual CPU cores (AMD EPYC)
VASP, r²SCAN, valence states, PbSeF6, 32 atoms, 500 eV, 6×4×3 k-points: 7.8 min on 16 virtual CPU cores (AMD EPYC)
VASP, LAK, valence states, PbSeF6, 32 atoms, 500 eV, 6×4×3 k-points: 6.3 min on 16 virtual CPU cores (Intel(R) Xeon(R) Processor)
VASP, r²SCAN, valence states, SeF6, 28 atoms, 500 eV, 6×4×3 k-points: 3.1 min on 16 virtual CPU cores (AMD EPYC)
VASP, LAK, valence states, SeF6, 28 atoms, 500 eV, 6×4×3 k-points: 3.5 min on 16 virtual CPU cores (AMD EPYC)
```

